# Simulated properties of BaEuZnBr6, polymorph F3

The nominal charges in BaEuZnBr6 are Ba +2, Eu +2, Zn +2 and Br -1. A structure search gave the polymorphs and their orderings their names. “The learned potential” is the interatomic potential of that search. Our DFT code, like VASP, is a plane-wave DFT code. r²SCAN+EpsX is a hybrid whose share of exact exchange is set by the crystal's calculated ε∞. These logs supplement a report on the compound, whose other calculations supply the inputs that aren't derived here.

F3-1, one ordering of polymorph F3, as relaxed in r²SCAN+rVV10 with no U, in fractional coordinates:
P1; a 7.499, b 7.508, c 20.728, α 94.6, β 94.9, γ 90.5
Ba 0.886 0.167 0.732
Ba 0.973 0.248 0.094
Ba 0.309 0.594 0.421
Ba 0.473 0.747 0.094
Eu 0.388 0.668 0.738
Eu 0.811 0.096 0.418
Eu 0.930 0.707 0.913
Eu 0.430 0.207 0.913
Zn 0.186 0.970 0.294
Zn 0.600 0.372 0.227
Zn 0.349 0.131 0.577
Zn 0.847 0.632 0.576
Br 0.089 0.261 0.332
Br 0.050 0.810 0.654
Br 0.180 0.951 0.823
Br 0.684 0.078 0.187
Br 0.513 0.276 0.499
Br 0.201 0.977 0.999
Br 0.974 0.776 0.338
Br 0.635 0.423 0.823
Br 0.305 0.460 0.189
Br 0.207 0.332 0.654
Br 0.667 0.796 0.498
Br 0.701 0.977 0.999
Br 0.993 0.430 0.500
Br 0.701 0.476 0.998
Br 0.201 0.476 0.999
Br 0.148 0.952 0.500
Br 0.683 0.487 0.654
Br 0.161 0.936 0.177
Br 0.671 0.915 0.824
Br 0.626 0.398 0.343
Br 0.483 0.889 0.332
Br 0.145 0.459 0.825
Br 0.529 0.965 0.653
Br 0.801 0.574 0.182
Ba has 8 Br at 3.27–3.34 Å; Eu has 8 Br at 3.07–3.39 Å; Zn has 4 Br at 2.40–2.43 Å.
By those neighbours, the Ba polyhedra share edges with one another and form isolated groups and sheets; the Eu polyhedra share edges with one another and form isolated groups and sheets; no two Zn share an anion. All the bonds between cations and anions together form a three-dimensional network.

A calculation below may use another cell or other axes, or relax the structure again.

## Magnetism of BaEuZnBr6, polymorph F3

These runs look for the magnetic ground state. They fix a Hubbard U, try several fillings of the open shells, and go on to compare spin orders where there are any to compare.

Starting structure, polymorph F3 (state F3-1), as r²SCAN+rVV10 relaxed it
atoms  volume (Å³ an atom)
36     32.191

Mean energy of the shell's filled levels (eV), polymorph F3, and the U at which r²SCAN+U meets HSE06: U in + (HSE06 − at U in) / (at U in + 1 − at U in)
element  measured from                       HSE06  at U in  at U in + 1  U (eV)
Eu       the mean of the filled Br p levels  3.087  2.504    2.003        2.83

Mean energy of the shell's filled levels (eV), polymorph F3, and the U at which r²SCAN+U meets HSE06: U in + (HSE06 − at U in) / (at U in + 1 − at U in)
element  measured from                       HSE06  at U in  at U in + 1  U (eV)
Eu       the mean of the filled Br p levels  3.087  3.083    2.586        2.82

U by element, polymorph F3. The U used comes from the state before the last search, as the mean over that element's sites, and the last column is how far it moves when recalculated in that search's lowest state
element  U used (eV)  from              change (eV)
Eu       2.83         matched to HSE06  -0.01

Occupation-matrix control in r²SCAN+U, polymorph F3, Eu with 7 electrons: 1 of 1 starts converged (its two orbital bases give 1 distinct high-spin filling), and the lowest 1 are listed
start                                              above lowest (eV an ion)  gap (eV)  moments (μB)
↑ x3 y3 z3 x(y2-z2) y(z2-x2) z(x2-y2) xyz, ↓ none  0.0000                    2.61      Eu |m| 6.93 to 6.94

Our DFT code, U-ramping in r²SCAN+U, polymorph F3 (some columns)
ramp step   1: up U = 0.0000 eV  F+E_penalty+E_count = -139380.13566227 eV  (n_scf = 39, accepted)
ramp step   2: up U = 0.2500 eV  F+E_penalty+E_count = -139380.11941961 eV  (n_scf = 9, accepted)
ramp step   3: up U = 0.5000 eV  F+E_penalty+E_count = -139380.10381067 eV  (n_scf = 9, accepted)
ramp step   4: up U = 1.0000 eV  F+E_penalty+E_count = -139380.07426999 eV  (n_scf = 10, accepted)
ramp step   5: up U = 1.5000 eV  F+E_penalty+E_count = -139380.04666777 eV  (n_scf = 9, accepted)
ramp step   6: up U = 2.2500 eV  F+E_penalty+E_count = -139380.00830560 eV  (n_scf = 9, accepted)
ramp step   7: up U = 2.8300 eV  F+E_penalty+E_count = -139379.98076120 eV  (n_scf = 9, accepted)

The routes to the ground state at that U, polymorph F3. Each is named for its start, which the run is free to leave. The fillings tried have the nominal charge's count of electrons, or one within an electron of it. Where none of them beat the state that the search began with, an element's lowest filling is that state's
route                          E (eV)         gap (eV)  moments (μB)
lowest of all                  -139379.98076  2.612     Eu +6.94,+6.93,+6.93,+6.93
each element's lowest filling  -139379.98075  2.613     Eu +6.94,+6.93,+6.93,+6.93
Our code's search              -139379.98076  2.612     Eu +6.94,+6.93,+6.93,+6.93
U-ramping                      -139379.98076  2.612     Eu +6.94,+6.93,+6.93,+6.93

The state that goes on, after relaxation of the cell and atoms in r²SCAN+U+D4, polymorph F3
state      atoms  volume (Å³ an atom)  space group  E (eV)         gap (eV)  moments (μB)
filling 1  36     32.659               P1           -139383.23409  2.651     Eu +6.94,+6.94,+6.93,+6.93

The primitive cell to which the supercells and wavevectors below refer, and its spins, polymorph F3
a =   7.5355   0.0041   0.0072  (Å; length 7.536)
b =  -0.0562   7.5457   0.0044  (Å; length 7.546)
c =  -1.7817  -1.7125  20.6744  (Å; length 20.822)
element  fractional position   moment (μB)
Eu       0.3875 0.6686 0.7377  +6.94
Eu       0.8112 0.0959 0.4183  +6.94
Eu       0.9294 0.7074 0.9127  +6.93
Eu       0.4307 0.2074 0.9128  +6.93

Collinear spin orders in r²SCAN+U, polymorph F3: the lowest 14 of 33, each against parallel spins in its own supercell (rows of the matrix on the primitive cell)
supercell    spins     above parallel (meV a primitive cell)  gap (eV)
100/010/002  uuuudddd  0.001                                  2.68
100/010/002  uduududd  0.058                                  2.68
100/010/001  uduu      0.059                                  2.68
100/011/002  uuuudddd  0.953                                  2.71
100/011/002  uduududd  0.955                                  2.71
100/011/002  ududdudu  0.965                                  2.71
100/011/002  uuuddddu  0.965                                  2.71
100/010/001  uudd      1.236                                  2.67
100/010/002  uudddduu  1.236                                  2.68
110/020/001  udduduud  1.258                                  2.72
101/011/002  udduduud  1.259                                  2.72
110/020/001  uududdud  1.260                                  2.72
110/020/001  uuuddddu  1.261                                  2.72
110/020/001  ududdudu  1.262                                  2.72

The order that is called the lowest from here on, polymorph F3
uuuu in 100/010/001

Heisenberg fit, E = −Σ J s·s′ over pairs of unit spins within 11.35 Å, polymorph F3: 33 orders, rms energy 1.382 meV, rms miss of an order that is left out 0.004 meV
pair   distance (Å)  pairs a cell  J (meV)         error (meV)
Eu–Eu  5.22–5.23     4             0.152           0.000
Eu–Eu  5.31–5.32     2             0.148           0.000
Eu–Eu  5.34–5.36     2             0.151           0.000
Eu–Eu  7.54–7.55     8             0.001           0.000
Eu–Eu  8.47–8.48     2             0.007           0.000
Eu–Eu  8.50–8.50     2             0.007           0.000
Eu–Eu  9.14–9.16     3             not determined
Eu–Eu  9.16–9.18     2             0.001           0.000
Eu–Eu  9.19–9.21     3             not determined
Eu–Eu  10.63–10.63   4             not determined
Eu–Eu  10.70–10.70   4             not determined
Eu–Eu  10.77–10.77   1             0.000           0.001
Eu–Eu  10.81–10.81   1             -0.000          0.001
Eu–Eu  10.89–10.91   4             0.000           0.000

Our DFT code, HSE06, polymorph F3, the lowest order, run in supercell 100/010/002
Crystal: 72 atoms, lattice volume = 2351.457 Å³
Magnetization: 56.0000 μB (352.0000 up, 296.0000 down)
Absolute magnetization: 56.7759 μB (∫|ρ↑−ρ↓|, with the PAW one-centre terms)
E sigma→0 (E₀):  -278152.884999 eV

Our DFT code, HSE06, polymorph F3, a rival (uuuudddd in 100/010/002), run in supercell 100/010/002
Crystal: 72 atoms, lattice volume = 2351.457 Å³
Magnetization: 0.0000 μB (324.0000 up, 324.0000 down)
Absolute magnetization: 56.7756 μB (∫|ρ↑−ρ↓|, with the PAW one-centre terms)
E sigma→0 (E₀):  -278152.884998 eV

That rival above the lowest order, polymorph F3. It is the closest among the orders that fit one supercell with the lowest, kept their moments before the hybrid and differ from it in the fitted pairs' alignments. The hybrid's difference is rounded to a hundredth of a meV
functional  meV a primitive cell
r²SCAN+U    0.001
HSE06       0.000

Classical Monte Carlo on the fitted couplings, without anisotropy, polymorph F3. Those that aren't determined keep the damped fit's own values. The order parameter m is the root of the spins' share in their strongest wavevector, and the other columns are the largest cell's. χ is from the net moment's mean square with nothing subtracted, so in a cell with a net moment it grows with the cell
T (K)   m, 288 spins  m, 1600 spins  m, 3136 spins  C (k_B a spin)  χ (μB/T a spin)  net moment / saturation  wavevector
0.0759  0.868         0.886          0.900          0.84            3.58e+05         0.897                    0 0 0
0.101   0.858         0.692          0.865          0.99            2.48e+05         0.860                    0 0 0
0.134   0.774         0.729          0.872          1.16            1.88e+05         0.861                    0 0 0
0.177   0.805         0.705          0.696          1.02            8.83e+04         0.680                    0 0 0
0.235   0.756         0.699          0.695          0.97            2.2e+04          0.388                    0 0 0.25
0.312   0.766         0.618          0.625          0.71            2.38e+04         0.466                    0 0 0.25
0.414   0.660         0.626          0.523          1.05            1.82e+04         0.471                    0 0 0
0.55    0.682         0.568          0.541          0.87            1.16e+04         0.433                    0 0 0.25
0.73    0.653         0.525          0.612          0.82            1.44e+04         0.554                    0 0 0
0.969   0.621         0.492          0.480          0.94            2.79e+03         0.274                    0 0 0.25
1.29    0.557         0.493          0.444          0.82            2.16e+03         0.265                    0 0 0.25
1.71    0.456         0.339          0.315          1.60            450              0.139                    0 0 0.25
2.11    0.334         0.197          0.150          1.10            99.2             0.073                    0 0 0.25
2.8     0.247         0.131          0.099          0.49            20.8             0.038                    0 0 0.25
3.72    0.228         0.110          0.082          0.26            8.17             0.027                    0 0 0.25

Peaks in that Monte Carlo, polymorph F3
spins  peak of m's variance (K)  maximum of smoothed C (K)  its height (k_B a spin)
288    0.31                      1.83                       1.38
1600   0.82                      1.71                       1.16
3136   0.25                      1.71                       1.44
peak of m's variance for 8 sets of couplings drawn from the fit's errors, each cooled through half as many temperatures, 288 spins (K): 0.22, 0.62, 0.6, 0.61, 0.6, 0.15, 0.61, 0.62
their standard deviation (K): 0.2
m at the lowest temperature (0.0707 K), from the smallest cell to the largest: 0.794, 0.859, 0.912
the largest cell's strongest wavevector at the 18 temperatures below the peak: 0 0 0 at 15; 0 0 0.25 at 3
its highest m there: 0.912
m stays large well above the peak of its variance, so that peak may lie below the temperature at which the order is lost
changes of that wavevector where m > 0.7: 0.19–0.22 K, [0.0, 0.0, 0.0] to [0.0, 0.0, 0.25]

The lowest order after its own relaxation in r²SCAN+U+D4, polymorph F3
state         atoms  volume (Å³ an atom)  space group  E (eV)         gap (eV)  moments (μB)
lowest order  36     32.659               P1           -139383.23409  2.651     Eu +6.94,+6.94,+6.93,+6.93



Our DFT code, the lowest of the runs with spin–orbit coupling, polymorph F3. Fully relativistic potentials give this energy a zero of its own
Magnetization: |M| = 27.9034 μB,  M = (-5.5889, +2.3606, -27.2359) μB
E sigma→0 (E₀):  -139162.383044 eV
--- Hubbard shell moments (per corrected site; Tr N in electrons; μ in μ_B) ---
  shell 0 (Eu): Tr N=7.0053  μ_S=(-1.3933, +0.5885, -6.7900)  μ_L=(-0.0016, +0.0007, -0.0074)  μ=(-1.3949, +0.5892, -6.7973)
  shell 1 (Eu): Tr N=7.0046  μ_S=(-1.3931, +0.5884, -6.7886)  μ_L=(-0.0014, +0.0006, -0.0069)  μ=(-1.3945, +0.5890, -6.7956)
  shell 2 (Eu): Tr N=7.0075  μ_S=(-1.3939, +0.5887, -6.7929)  μ_L=(-0.0017, +0.0007, -0.0083)  μ=(-1.3956, +0.5895, -6.8012)
  shell 3 (Eu): Tr N=7.0075  μ_S=(-1.3939, +0.5887, -6.7928)  μ_L=(-0.0017, +0.0007, -0.0083)  μ=(-1.3956, +0.5895, -6.8012)

Our DFT code, high-frequency dielectric tensor by linear response in HSE06, polymorph F3, and the hybrid's share of exact exchange
  3.292   -0.019   -0.008
 -0.019    3.281   -0.008
 -0.008   -0.008    3.352
3 / trace = 3 / 9.925 = 0.302
Our DFT code warned that the k-mesh looks too coarse for this response.

On the structure relaxed in r2SCAN+EpsX+D4, polymorph F3 (36 atoms, P1, 32.441 Å³ an atom). The gaps are between the points of a coarse k-mesh, and so are upper limits
method and order              E (eV)         gap (eV)  net moment (μB)  moments (μB)
r2SCAN+EpsX+D4, lowest order  -139355.70031  5.185     28.0             Eu +6.96,+6.96,+6.96,+6.96
HSE06+D4, lowest order        -139084.61592  3.395     28.0             Eu +6.95,+6.94,+6.94,+6.94

The lowest order's own cell after that relaxation, and its moments over 0.3 μB, polymorph F3
a =   7.5163   0.0041   0.0038  (Å; length 7.516)
b =  -0.0561   7.5267   0.0009  (Å; length 7.527)
c =  -1.7863  -1.7178  20.6427  (Å; length 20.791)
element  fractional position   moment (μB)
Eu       0.3878 0.6683 0.7376  +6.96
Eu       0.8105 0.0947 0.4180  +6.96
Eu       0.9297 0.7080 0.9129  +6.96
Eu       0.4307 0.2079 0.9130  +6.96

### Limits

An order is the lowest only among the collinear ones that were tried, and on the one state of the open shells that they started from. Any temperature is for classical spins with fitted couplings. For an open f shell that isn't half filled, those leave out the shell's large anisotropy, and the temperature is no prediction.

## Thermal expansion and heat capacity of polymorph F3

The phonons here are calculated in the learned interatomic potential that was used for the structure search.

A harmonic crystal doesn't expand. A real one does because its frequencies change with strain, so that straining it can lower the phonons' free energy at the cost of some elastic energy. Two routes are taken. The first expands to first order about the static structure, which gives every direction. The second finds the least of the free energy over several volumes, which also gives the bulk modulus against temperature, but it keeps the static shape of the cell at each volume. Neither includes the change of frequency that the phonons' own amplitudes bring.

Polymorph F3 is an ensemble of orderings, and the values are those of ordering F3-1 (P1, 36 atoms) alone. It stands for 8% of the weight at 300 K, which is its own and that of any other orderings that weren't calculated and are assigned to it. It is periodic, so disorder among the sites isn't included.

### Polymorph F3

The ordering (P1, 36 atoms) was taken from DFT and relaxed again in the learned potential, since phonons need a structure at rest in the forces that are used. Its volume went from 32.191 to 31.997 Å³ per atom, a change of −0.6%, and the furthest that an atom moved within the cell was 0.069 Å. The conventional cell is then a = 7.474, b = 7.482 and c = 20.747 Å, with α = 94.7°, β = 94.9° and γ = 90.5°.

The force constants come from moving each of the 36 atoms of the primitive cell by ±0.02 Å along three axes, in a supercell of 288 atoms whose shortest repeat is 21.2 Å. On a mesh of 10×10×4 wave vectors, which avoids Γ, the frequencies reach 7.52 THz and average 3.04 THz. The lowest is 0.15 THz, so none is imaginary.

The mesh's modes are spread as follows, per atom of the crystal. Each mode is divided among the elements by their shares of its kinetic energy.

| Frequency (THz) | All | Zn | Br | Ba | Eu |
| --- | --- | --- | --- | --- | --- |
| 0.00 to 0.25 | 0.0011 | 0.0001 | 0.0006 | 0.0002 | 0.0002 |
| 0.25 to 0.50 | 0.0100 | 0.0008 | 0.0057 | 0.0017 | 0.0018 |
| 0.50 to 0.75 | 0.0294 | 0.0022 | 0.0172 | 0.0050 | 0.0052 |
| 0.75 to 1.00 | 0.0947 | 0.0061 | 0.0620 | 0.0138 | 0.0129 |
| 1.00 to 1.25 | 0.1543 | 0.0116 | 0.0905 | 0.0244 | 0.0277 |
| 1.25 to 1.50 | 0.2058 | 0.0157 | 0.1111 | 0.0313 | 0.0477 |
| 1.50 to 1.76 | 0.1968 | 0.0171 | 0.1083 | 0.0315 | 0.0398 |
| 1.76 to 2.01 | 0.1758 | 0.0147 | 0.1152 | 0.0212 | 0.0248 |
| 2.01 to 2.26 | 0.1911 | 0.0153 | 0.1309 | 0.0162 | 0.0287 |
| 2.26 to 2.51 | 0.1897 | 0.0113 | 0.1313 | 0.0157 | 0.0313 |
| 2.51 to 2.76 | 0.2079 | 0.0117 | 0.1507 | 0.0199 | 0.0257 |
| 2.76 to 3.01 | 0.2143 | 0.0127 | 0.1581 | 0.0225 | 0.0210 |
| 3.01 to 3.26 | 0.2472 | 0.0126 | 0.1843 | 0.0274 | 0.0229 |
| 3.26 to 3.51 | 0.2251 | 0.0091 | 0.1702 | 0.0299 | 0.0159 |
| 3.51 to 3.76 | 0.1815 | 0.0047 | 0.1351 | 0.0301 | 0.0117 |
| 3.76 to 4.01 | 0.1690 | 0.0029 | 0.1313 | 0.0250 | 0.0099 |
| 4.01 to 4.26 | 0.0540 | 0.0006 | 0.0361 | 0.0132 | 0.0042 |
| 4.26 to 4.51 | 0.0075 | 0.0000 | 0.0049 | 0.0020 | 0.0005 |
| 5.27 to 5.52 | 0.1067 | 0.0018 | 0.1033 | 0.0011 | 0.0004 |
| 5.52 to 5.77 | 0.0072 | 0.0014 | 0.0057 | 0.0001 | 0.0000 |
| 5.77 to 6.02 | 0.0789 | 0.0393 | 0.0392 | 0.0002 | 0.0002 |
| 6.02 to 6.27 | 0.0700 | 0.0363 | 0.0330 | 0.0004 | 0.0002 |
| 6.27 to 6.52 | 0.0233 | 0.0127 | 0.0103 | 0.0002 | 0.0001 |
| 6.52 to 6.77 | 0.0439 | 0.0252 | 0.0185 | 0.0002 | 0.0001 |
| 6.77 to 7.02 | 0.0775 | 0.0454 | 0.0317 | 0.0002 | 0.0001 |
| 7.02 to 7.27 | 0.0292 | 0.0173 | 0.0116 | 0.0002 | 0.0001 |
| 7.27 to 7.52 | 0.0078 | 0.0047 | 0.0030 | 0.0000 | 0.0000 |

#### Heat capacity and entropy

With x = hν/kT, a mode adds k·x²eˣ/(eˣ − 1)² to the heat capacity, k[x/(eˣ − 1) − ln(1 − e⁻ˣ)] to the entropy, and hν/2 + kT ln(1 − e⁻ˣ) to the free energy. These are averaged over the mesh, and given per atom. The mean square frequency is 11.75 THz², which corresponds to a Debye temperature of (h/k)·√(5⟨ν²⟩/3) = 212 K.

| T (K) | Free energy (meV) | Energy (meV) | Entropy (k) | Cv (k) | Cv (J/(g K)) |
| --- | --- | --- | --- | --- | --- |
| 0 | 18.83 | 18.83 | 0.0000 | 0.0000 | 0.0000 |
| 30 | 18.46 | 19.68 | 0.4728 | 0.9317 | 0.0836 |
| 40 | 17.91 | 20.66 | 0.7986 | 1.3390 | 0.1201 |
| 50 | 17.08 | 21.96 | 1.1337 | 1.6628 | 0.1492 |
| 75 | 13.77 | 26.17 | 1.9182 | 2.1868 | 0.1962 |
| 100 | 8.90 | 31.21 | 2.5900 | 2.4698 | 0.2216 |
| 125 | 2.68 | 36.73 | 3.1602 | 2.6327 | 0.2362 |
| 150 | −4.66 | 42.51 | 3.6497 | 2.7327 | 0.2452 |
| 200 | −22.19 | 54.55 | 4.4528 | 2.8421 | 0.2550 |
| 250 | −42.80 | 66.93 | 5.0935 | 2.8965 | 0.2599 |
| 300 | −65.93 | 79.48 | 5.6245 | 2.9271 | 0.2626 |
| 350 | −91.16 | 92.13 | 6.0773 | 2.9460 | 0.2643 |
| 400 | −118.21 | 104.86 | 6.4715 | 2.9585 | 0.2654 |
| 450 | −146.86 | 117.62 | 6.8205 | 2.9671 | 0.2662 |
| 500 | −176.93 | 130.42 | 7.1334 | 2.9732 | 0.2667 |
| 600 | −240.82 | 156.08 | 7.6763 | 2.9814 | 0.2675 |
| 700 | −309.00 | 181.80 | 8.1363 | 2.9863 | 0.2679 |
| 800 | −380.87 | 207.54 | 8.5353 | 2.9895 | 0.2682 |
| 900 | −455.97 | 233.31 | 8.8875 | 2.9917 | 0.2684 |
| 1000 | −533.93 | 259.10 | 9.2028 | 2.9933 | 0.2685 |

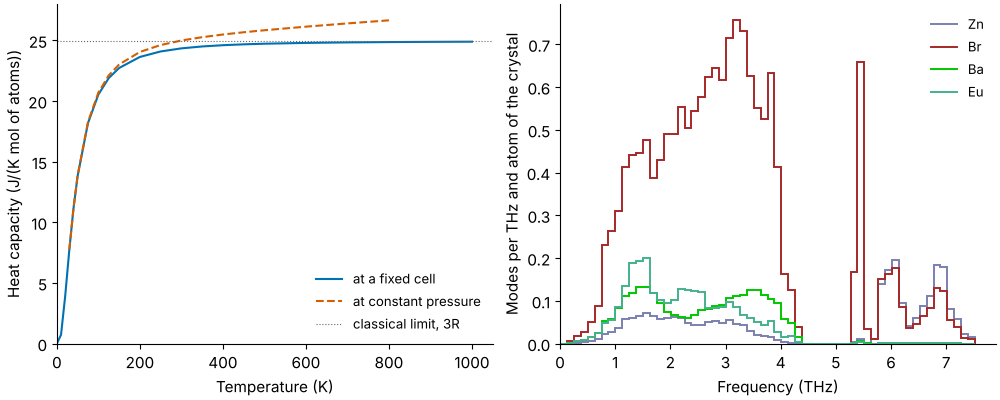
The lattice's heat capacity in F3 (left), and the density of the phonons from which it comes, divided among the elements by their shares of each mode's kinetic energy (right). The curve at constant pressure ends before the strain from warming passes 1.7% in the mean or 3% in one direction.

#### Stiffness

The cell was strained by ±0.6% in each of the six Voigt directions, with shears as engineering strains, and its atoms were relaxed each time. x, y and z are the Cartesian axes in which the conventional cell's unit vectors are a = (1.000, 0.000, 0.000), b = (−0.008, 1.000, 0.000), c = (−0.086, −0.082, 0.993). Stresses are in GPa, and positive in tension.

| Strain | xx | yy | zz | yz | xz | xy | Energy (meV/atom) | Largest shift (Å) |
| --- | --- | --- | --- | --- | --- | --- | --- | --- |
| +xx | 0.285 | 0.113 | 0.115 | 0.001 | −0.002 | −0.003 | 0.175 | 0.015 |
| −xx | −0.298 | −0.118 | −0.120 | −0.001 | 0.002 | 0.003 | 0.181 | 0.015 |
| +yy | 0.113 | 0.277 | 0.113 | −0.001 | 0.001 | −0.013 | 0.171 | 0.016 |
| −yy | −0.118 | −0.290 | −0.117 | 0.000 | −0.001 | 0.014 | 0.176 | 0.015 |
| +zz | 0.115 | 0.112 | 0.299 | −0.004 | −0.004 | −0.007 | 0.184 | 0.022 |
| −zz | −0.120 | −0.118 | −0.307 | 0.004 | 0.004 | 0.006 | 0.187 | 0.023 |
| +yz | 0.000 | −0.001 | −0.004 | 0.056 | 0.001 | −0.001 | 0.037 | 0.012 |
| −yz | −0.001 | 0.000 | 0.004 | −0.056 | −0.001 | 0.001 | 0.037 | 0.013 |
| +xz | −0.002 | 0.000 | −0.005 | 0.001 | 0.056 | −0.001 | 0.037 | 0.012 |
| −xz | 0.002 | −0.002 | 0.004 | −0.001 | −0.056 | 0.001 | 0.037 | 0.012 |
| +xy | −0.004 | −0.014 | −0.007 | −0.001 | −0.001 | 0.074 | 0.048 | 0.010 |
| −xy | 0.002 | 0.013 | 0.005 | 0.001 | 0.001 | −0.075 | 0.048 | 0.009 |

Each column of the stiffness is the difference between two such stresses over 0.012. So C₁₁ = (0.285 − (−0.298))/0.012 = 48.5 GPa. Making the matrix symmetric and giving it the relaxed structure's symmetry changes no entry by more than 0.1 GPa.

| C (GPa) | xx | yy | zz | yz | xz | xy |
| --- | --- | --- | --- | --- | --- | --- |
| xx | 48.5 | 19.2 | 19.6 | 0.1 | −0.3 | −0.5 |
| yy | 19.2 | 47.3 | 19.2 | −0.1 | 0.2 | −2.3 |
| zz | 19.6 | 19.2 | 50.5 | −0.7 | −0.7 | −1.0 |
| yz | 0.1 | −0.1 | −0.7 | 9.3 | 0.2 | −0.2 |
| xz | −0.3 | 0.2 | −0.7 | 0.2 | 9.3 | −0.2 |
| xy | −0.5 | −2.3 | −1.0 | −0.2 | −0.2 | 12.4 |

Its least eigenvalue is 9.1 GPa, so it resists every strain. Its inverse is the compliance S, and one over the sum of S's upper left nine entries is the static bulk modulus under even pressure, 29.0 GPa.

#### Grüneisen parameters

The force constants were calculated again in each of the twelve strained cells. A mode with eigenvector e and angular frequency ω then has γᵢ = −⟨e|∂D/∂εᵢ|e⟩/(2ω²) = −∂ln ω/∂εᵢ, where D is the dynamical matrix, and its volume parameter is the mean of γ along x, y and z. The optical modes at Γ are these. Modes within 0.005 THz share their mean. No separate long-range electric term is added to the phonons, so the splitting of longitudinal from transverse optical modes is missing at Γ and rough near it.

| Mode | THz | Mostly | γ xx | γ yy | γ zz | γ volume |
| --- | --- | --- | --- | --- | --- | --- |
| 4 | 0.55 | Br 64% | 0.88 | 1.17 | −0.73 | 0.44 |
| 5 | 0.61 | Br 64% | 1.95 | 1.84 | 0.65 | 1.48 |
| 6 | 0.70 | Br 56% | 1.04 | 1.40 | −0.09 | 0.78 |
| 7 | 0.71 | Br 57% | 1.07 | 1.04 | 0.39 | 0.83 |
| 8 | 0.93 | Br 82% | −0.24 | 0.97 | −0.45 | 0.09 |
| 9 | 1.02 | Br 80% | 0.97 | −0.11 | −1.05 | −0.07 |
| 10 | 1.14 | Br 68% | 2.33 | 3.35 | 0.06 | 1.91 |
| 11 | 1.17 | Br 89% | 5.05 | 5.24 | 1.67 | 3.98 |
| 12 | 1.22 | Br 74% | 3.48 | 3.27 | 1.44 | 2.73 |
| 13 | 1.31 | Br 51% | 2.64 | 2.57 | 1.08 | 2.10 |
| 14 | 1.38 | Eu 36% | 0.89 | 1.07 | −0.85 | 0.37 |
| 15 | 1.42 | Br 76% | 1.96 | 1.80 | 1.02 | 1.60 |
| 16 | 1.47 | Br 68% | 1.38 | 1.69 | 1.55 | 1.54 |
| 17 | 1.50 | Br 67% | 1.04 | 1.19 | 0.70 | 0.98 |
| 18 | 1.55 | Eu 41% | 2.44 | 2.45 | 1.04 | 1.97 |
| 19 | 1.56 | Eu 59% | 2.34 | 2.46 | 1.43 | 2.07 |
| 20 | 1.58 | Eu 38% | 0.97 | 0.93 | −0.01 | 0.63 |
| 21 | 1.62 | Br 60% | 1.36 | 1.53 | 1.21 | 1.37 |
| 22 | 1.63 | Br 50% | 1.15 | 1.23 | 0.85 | 1.08 |
| 23 | 1.64 | Br 75% | 2.68 | 2.80 | 2.26 | 2.58 |
| 24 | 1.67 | Br 35% | 0.91 | 1.47 | 0.67 | 1.02 |
| 25 | 1.68 | Br 48% | 2.22 | 1.63 | 1.03 | 1.62 |
| 26 | 1.72 | Br 52% | 1.07 | 1.06 | 1.06 | 1.07 |
| 27 | 1.74 | Ba 44% | 1.37 | 1.22 | 0.91 | 1.17 |
| 28 | 1.79 | Br 61% | 1.50 | 1.61 | 2.01 | 1.71 |
| 29 | 1.84 | Br 85% | 1.98 | 2.07 | 2.19 | 2.08 |
| 30 | 1.85 | Br 62% | 1.56 | 1.79 | 1.56 | 1.64 |
| 31 | 1.90 | Br 67% | 1.58 | 1.45 | 1.60 | 1.54 |
| 32 | 1.91 | Br 62% | 1.78 | 1.82 | 1.40 | 1.66 |
| 33 | 1.96 | Br 74% | 1.39 | 1.32 | 1.43 | 1.38 |
| 34 | 1.97 | Br 54% | 0.97 | 0.98 | 1.23 | 1.06 |
| 35 | 2.06 | Br 56% | 0.82 | 0.82 | 1.67 | 1.11 |
| 36 | 2.07 | Br 92% | 1.20 | 1.13 | 0.59 | 0.98 |
| 37 | 2.12 | Br 94% | 1.99 | 1.93 | 2.48 | 2.13 |
| 38 | 2.15 | Br 73% | 1.39 | 1.53 | 1.41 | 1.44 |
| 39 | 2.17 | Br 81% | 1.28 | 1.60 | 1.62 | 1.50 |
| 40 | 2.19 | Br 64% | 1.77 | 1.27 | 1.75 | 1.59 |
| 41 | 2.23 | Br 92% | 2.42 | 1.97 | 2.03 | 2.14 |
| 42 | 2.26 | Br 81% | 1.33 | 2.02 | 1.33 | 1.56 |
| 43 | 2.28 | Br 80% | 2.06 | 1.72 | 2.03 | 1.94 |
| 44 | 2.33 | Br 71% | 2.17 | 2.33 | 1.14 | 1.88 |
| 45 | 2.40 | Br 77% | 1.64 | 1.54 | 1.73 | 1.64 |
| 46 | 2.41 | Br 76% | 1.64 | 1.54 | 1.73 | 1.64 |
| 47 | 2.43 | Br 93% | 1.71 | 2.13 | 2.13 | 1.99 |
| 48 | 2.45 | Br 72% | 1.48 | 1.40 | 1.71 | 1.53 |
| 49 | 2.46 | Br 66% | 1.39 | 1.63 | 1.43 | 1.48 |
| 50 | 2.52 | Br 64% | 1.92 | 1.70 | 1.15 | 1.59 |
| 51 | 2.55 | Br 58% | 1.14 | 1.33 | 1.07 | 1.18 |
| 52 | 2.62 | Br 72% | 1.41 | 1.35 | 1.72 | 1.49 |
| 53 | 2.63 | Br 72% | 1.42 | 1.29 | 1.48 | 1.40 |
| 54 | 2.67 | Br 78% | 1.60 | 1.51 | 2.05 | 1.72 |
| 55 | 2.68 | Br 67% | 1.83 | 1.86 | 1.92 | 1.87 |
| 56 | 2.77 | Br 57% | 1.20 | 1.25 | 1.43 | 1.29 |
| 57 | 2.83 | Br 64% | 1.96 | 1.90 | 1.60 | 1.82 |
| 58 | 2.93 | Br 62% | 1.33 | 1.49 | 1.09 | 1.30 |
| 59 | 3.01 | Br 67% | 1.14 | 1.23 | 1.59 | 1.32 |
| 60 | 3.04 | Br 85% | 0.93 | 0.95 | 0.85 | 0.91 |
| 61 | 3.08 | Br 61% | 1.86 | 2.08 | 1.57 | 1.83 |
| 62 | 3.09 | Br 77% | 1.55 | 1.81 | 1.33 | 1.56 |
| 63 | 3.15 | Br 72% | 1.96 | 1.68 | 1.55 | 1.73 |
| 64 | 3.17 | Br 70% | 1.81 | 1.68 | 1.18 | 1.56 |
| 65 | 3.19 | Br 67% | 1.83 | 1.70 | 1.41 | 1.65 |
| 66 | 3.20 | Br 63% | 1.58 | 1.46 | 1.47 | 1.50 |
| 67 | 3.21 | Br 57% | 1.63 | 1.87 | 1.63 | 1.71 |
| 68 | 3.26 | Br 81% | 1.67 | 1.44 | 2.05 | 1.72 |
| 69 | 3.28 | Br 76% | 1.86 | 1.80 | 1.09 | 1.58 |
| 70 | 3.31 | Br 76% | 1.68 | 1.77 | 1.68 | 1.71 |
| 71 | 3.38 | Br 74% | 1.84 | 1.86 | 1.71 | 1.80 |
| 72 | 3.41 | Br 64% | 1.54 | 1.69 | 1.54 | 1.59 |
| 73 | 3.48 | Br 87% | 2.26 | 2.26 | 1.40 | 1.97 |
| 74 | 3.53 | Br 65% | 1.61 | 1.86 | 1.49 | 1.65 |
| 75 | 3.54 | Br 70% | 1.82 | 1.73 | 1.97 | 1.84 |
| 76 | 3.58 | Br 73% | 1.63 | 2.12 | 1.36 | 1.70 |
| 77 | 3.59 | Br 64% | 1.59 | 1.88 | 1.81 | 1.76 |
| 78 | 3.61 | Br 91% | 2.19 | 2.25 | 0.97 | 1.80 |
| 79 | 3.64 | Br 73% | 1.94 | 1.63 | 1.41 | 1.66 |
| 80 | 3.65 | Br 76% | 2.04 | 1.69 | 1.44 | 1.72 |
| 81 | 3.69 | Br 77% | 1.95 | 2.12 | 1.71 | 1.93 |
| 82 | 3.72 | Br 72% | 2.22 | 1.86 | 2.09 | 2.06 |
| 83 | 3.74 | Br 58% | 2.09 | 2.22 | 2.24 | 2.18 |
| 84 | 3.82 | Br 90% | 2.02 | 1.99 | 1.00 | 1.67 |
| 85 | 3.84 | Br 77% | 1.73 | 1.83 | 1.72 | 1.76 |
| 86 | 3.85 | Br 81% | 1.73 | 1.83 | 1.72 | 1.76 |
| 87 | 3.90 | Br 81% | 1.66 | 1.32 | 2.14 | 1.71 |
| 88 | 3.92 | Br 96% | 1.28 | 1.32 | 1.53 | 1.38 |
| 89 | 3.95 | Br 67% | 2.06 | 1.91 | 1.68 | 1.88 |
| 90 | 3.96 | Br 88% | 2.06 | 1.91 | 1.68 | 1.88 |
| 91 | 4.02 | Br 55% | 3.15 | 3.70 | 1.78 | 2.88 |
| 92 | 4.40 | Br 65% | 1.43 | 1.48 | 1.32 | 1.41 |
| 93 | 5.42 | Br 97% | 0.81 | 0.82 | 1.12 | 0.92 |
| 94 | 5.44 | Br 97% | 0.82 | 0.74 | 1.17 | 0.91 |
| 95 | 5.51 | Br 98% | 0.77 | 0.68 | 1.18 | 0.88 |
| 96 | 5.53 | Br 97% | 0.79 | 0.70 | 0.95 | 0.81 |
| 97 | 5.74 | Br 52% | 0.69 | 0.80 | 1.98 | 1.15 |
| 98 | 5.78 | Br 53% | 0.69 | 0.58 | 1.95 | 1.07 |
| 99 | 5.95 | Zn 55% | 0.59 | 0.68 | 1.79 | 1.02 |
| 100 | 5.97 | Zn 53% | 0.71 | 0.66 | 1.57 | 0.98 |
| 101 | 6.04 | Zn 54% | 0.70 | 0.65 | 1.45 | 0.93 |
| 102 | 6.05 | Zn 53% | 0.80 | 0.57 | 1.44 | 0.94 |
| 103 | 6.57 | Zn 57% | 0.86 | 0.53 | 1.09 | 0.83 |
| 104 | 6.76 | Zn 55% | 0.77 | 0.75 | 1.35 | 0.95 |
| 105 | 6.85 | Zn 59% | 0.94 | 0.77 | 1.31 | 1.01 |
| 106 | 6.90 | Zn 59% | 0.77 | 0.89 | 1.21 | 0.96 |
| 107 | 7.02 | Zn 59% | 1.49 | 1.87 | 1.20 | 1.52 |
| 108 | 7.54 | Zn 62% | 0.66 | 0.65 | 0.86 | 0.72 |

Over the whole mesh, with the branches numbered by frequency at each wave vector:

| Branch | Range (THz) | Mean γ | Its standard deviation | Heat capacity at 300 K (k) | Mostly |
| --- | --- | --- | --- | --- | --- |
| 1 | 0.15 to 0.85 | 0.43 | 1.09 | 0.999 | Br 62% |
| 2 | 0.17 to 0.92 | 0.54 | 0.85 | 0.999 | Br 65% |
| 3 | 0.30 to 1.04 | 0.80 | 0.42 | 0.998 | Br 62% |
| 4 | 0.45 to 1.06 | 0.75 | 0.37 | 0.998 | Br 60% |
| 5 | 0.59 to 1.12 | 0.88 | 0.46 | 0.998 | Br 60% |
| 6 | 0.72 to 1.16 | 0.83 | 0.35 | 0.998 | Br 59% |
| 7 | 0.76 to 1.18 | 0.86 | 0.33 | 0.998 | Br 60% |
| 8 | 0.92 to 1.22 | 0.93 | 0.37 | 0.997 | Br 61% |
| 9 | 0.95 to 1.25 | 0.90 | 0.30 | 0.997 | Br 58% |
| 10 | 0.98 to 1.29 | 1.06 | 0.39 | 0.997 | Br 57% |
| 11 | 1.13 to 1.31 | 1.22 | 0.37 | 0.997 | Br 56% |
| 12 | 1.22 to 1.34 | 1.29 | 0.65 | 0.996 | Br 57% |
| 13 | 1.26 to 1.38 | 1.26 | 0.39 | 0.996 | Br 55% |
| 14 | 1.31 to 1.41 | 1.32 | 0.57 | 0.996 | Br 56% |
| 15 | 1.35 to 1.44 | 1.23 | 0.42 | 0.996 | Br 55% |
| 16 | 1.38 to 1.49 | 1.24 | 0.35 | 0.996 | Br 55% |
| 17 | 1.41 to 1.51 | 1.17 | 0.24 | 0.995 | Br 52% |
| 18 | 1.46 to 1.55 | 1.22 | 0.26 | 0.995 | Br 52% |
| 19 | 1.50 to 1.57 | 1.31 | 0.22 | 0.995 | Br 53% |
| 20 | 1.52 to 1.59 | 1.31 | 0.22 | 0.995 | Br 53% |
| 21 | 1.55 to 1.62 | 1.31 | 0.22 | 0.995 | Br 55% |
| 22 | 1.58 to 1.66 | 1.29 | 0.22 | 0.994 | Br 55% |
| 23 | 1.61 to 1.71 | 1.30 | 0.24 | 0.994 | Br 56% |
| 24 | 1.65 to 1.76 | 1.29 | 0.15 | 0.994 | Br 55% |
| 25 | 1.68 to 1.80 | 1.33 | 0.24 | 0.994 | Br 59% |
| 26 | 1.70 to 1.82 | 1.42 | 0.21 | 0.993 | Br 60% |
| 27 | 1.73 to 1.89 | 1.43 | 0.21 | 0.993 | Br 62% |
| 28 | 1.79 to 1.94 | 1.49 | 0.23 | 0.993 | Br 66% |
| 29 | 1.83 to 2.00 | 1.53 | 0.24 | 0.992 | Br 67% |
| 30 | 1.86 to 2.01 | 1.54 | 0.25 | 0.992 | Br 68% |
| 31 | 1.89 to 2.07 | 1.61 | 0.24 | 0.992 | Br 69% |
| 32 | 1.92 to 2.12 | 1.57 | 0.22 | 0.991 | Br 68% |
| 33 | 1.95 to 2.15 | 1.63 | 0.23 | 0.991 | Br 67% |
| 34 | 1.98 to 2.19 | 1.66 | 0.26 | 0.991 | Br 67% |
| 35 | 2.02 to 2.22 | 1.56 | 0.22 | 0.990 | Br 66% |
| 36 | 2.06 to 2.26 | 1.55 | 0.25 | 0.990 | Br 66% |
| 37 | 2.09 to 2.30 | 1.60 | 0.24 | 0.990 | Br 68% |
| 38 | 2.14 to 2.33 | 1.62 | 0.19 | 0.989 | Br 69% |
| 39 | 2.16 to 2.37 | 1.66 | 0.22 | 0.989 | Br 69% |
| 40 | 2.18 to 2.41 | 1.66 | 0.23 | 0.989 | Br 69% |
| 41 | 2.24 to 2.49 | 1.62 | 0.18 | 0.988 | Br 70% |
| 42 | 2.27 to 2.52 | 1.65 | 0.17 | 0.988 | Br 70% |
| 43 | 2.30 to 2.54 | 1.64 | 0.15 | 0.988 | Br 68% |
| 44 | 2.34 to 2.63 | 1.65 | 0.14 | 0.987 | Br 68% |
| 45 | 2.37 to 2.67 | 1.67 | 0.13 | 0.987 | Br 70% |
| 46 | 2.40 to 2.70 | 1.66 | 0.14 | 0.986 | Br 72% |
| 47 | 2.42 to 2.77 | 1.69 | 0.13 | 0.986 | Br 74% |
| 48 | 2.45 to 2.79 | 1.68 | 0.16 | 0.986 | Br 75% |
| 49 | 2.47 to 2.81 | 1.67 | 0.12 | 0.985 | Br 76% |
| 50 | 2.51 to 2.82 | 1.65 | 0.14 | 0.985 | Br 76% |
| 51 | 2.52 to 2.84 | 1.60 | 0.14 | 0.985 | Br 74% |
| 52 | 2.59 to 2.86 | 1.55 | 0.15 | 0.984 | Br 74% |
| 53 | 2.63 to 2.87 | 1.57 | 0.11 | 0.984 | Br 74% |
| 54 | 2.64 to 2.90 | 1.54 | 0.13 | 0.984 | Br 74% |
| 55 | 2.68 to 2.95 | 1.53 | 0.13 | 0.983 | Br 73% |
| 56 | 2.75 to 2.97 | 1.53 | 0.14 | 0.983 | Br 73% |
| 57 | 2.81 to 2.99 | 1.57 | 0.14 | 0.982 | Br 73% |
| 58 | 2.87 to 3.00 | 1.54 | 0.15 | 0.982 | Br 73% |
| 59 | 2.90 to 3.02 | 1.54 | 0.19 | 0.982 | Br 73% |
| 60 | 2.92 to 3.06 | 1.54 | 0.18 | 0.981 | Br 72% |
| 61 | 2.94 to 3.08 | 1.54 | 0.14 | 0.981 | Br 72% |
| 62 | 2.98 to 3.09 | 1.50 | 0.13 | 0.980 | Br 74% |
| 63 | 3.02 to 3.14 | 1.49 | 0.15 | 0.980 | Br 73% |
| 64 | 3.05 to 3.16 | 1.52 | 0.12 | 0.980 | Br 71% |
| 65 | 3.09 to 3.20 | 1.62 | 0.11 | 0.979 | Br 71% |
| 66 | 3.12 to 3.22 | 1.63 | 0.12 | 0.979 | Br 74% |
| 67 | 3.15 to 3.25 | 1.62 | 0.13 | 0.979 | Br 76% |
| 68 | 3.17 to 3.28 | 1.63 | 0.14 | 0.978 | Br 80% |
| 69 | 3.21 to 3.32 | 1.68 | 0.11 | 0.978 | Br 78% |
| 70 | 3.22 to 3.36 | 1.66 | 0.11 | 0.977 | Br 78% |
| 71 | 3.24 to 3.40 | 1.66 | 0.10 | 0.977 | Br 78% |
| 72 | 3.27 to 3.43 | 1.63 | 0.10 | 0.977 | Br 76% |
| 73 | 3.30 to 3.48 | 1.68 | 0.13 | 0.976 | Br 77% |
| 74 | 3.33 to 3.53 | 1.68 | 0.14 | 0.976 | Br 76% |
| 75 | 3.34 to 3.55 | 1.71 | 0.13 | 0.975 | Br 75% |
| 76 | 3.36 to 3.58 | 1.74 | 0.12 | 0.975 | Br 75% |
| 77 | 3.39 to 3.61 | 1.75 | 0.09 | 0.974 | Br 75% |
| 78 | 3.42 to 3.63 | 1.74 | 0.10 | 0.974 | Br 72% |
| 79 | 3.44 to 3.65 | 1.80 | 0.10 | 0.973 | Br 72% |
| 80 | 3.46 to 3.68 | 1.84 | 0.08 | 0.973 | Br 75% |
| 81 | 3.49 to 3.70 | 1.81 | 0.08 | 0.972 | Br 73% |
| 82 | 3.51 to 3.73 | 1.80 | 0.09 | 0.972 | Br 74% |
| 83 | 3.54 to 3.79 | 1.80 | 0.11 | 0.971 | Br 76% |
| 84 | 3.59 to 3.82 | 1.74 | 0.09 | 0.970 | Br 80% |
| 85 | 3.62 to 3.86 | 1.75 | 0.11 | 0.970 | Br 79% |
| 86 | 3.70 to 3.89 | 1.77 | 0.10 | 0.969 | Br 79% |
| 87 | 3.74 to 3.91 | 1.72 | 0.10 | 0.969 | Br 79% |
| 88 | 3.76 to 3.96 | 1.72 | 0.15 | 0.968 | Br 78% |
| 89 | 3.81 to 4.06 | 1.66 | 0.10 | 0.968 | Br 75% |
| 90 | 3.82 to 4.14 | 1.69 | 0.18 | 0.967 | Br 71% |
| 91 | 3.97 to 4.25 | 1.64 | 0.27 | 0.965 | Br 68% |
| 92 | 4.01 to 4.38 | 1.41 | 0.07 | 0.963 | Br 65% |
| 93 | 5.37 to 5.42 | 0.87 | 0.03 | 0.940 | Br 96% |
| 94 | 5.40 to 5.43 | 0.87 | 0.02 | 0.940 | Br 97% |
| 95 | 5.43 to 5.52 | 0.84 | 0.02 | 0.939 | Br 97% |
| 96 | 5.49 to 5.55 | 0.84 | 0.01 | 0.938 | Br 97% |
| 97 | 5.74 to 5.87 | 1.10 | 0.03 | 0.931 | Br 52% |
| 98 | 5.78 to 5.95 | 1.05 | 0.03 | 0.929 | Br 51% |
| 99 | 5.94 to 6.05 | 0.98 | 0.02 | 0.927 | Zn 52% |
| 100 | 5.98 to 6.10 | 0.96 | 0.02 | 0.925 | Zn 52% |
| 101 | 6.04 to 6.20 | 0.93 | 0.02 | 0.923 | Zn 52% |
| 102 | 6.06 to 6.46 | 0.88 | 0.03 | 0.920 | Zn 53% |
| 103 | 6.50 to 6.59 | 0.81 | 0.04 | 0.914 | Zn 57% |
| 104 | 6.69 to 6.79 | 0.84 | 0.08 | 0.909 | Zn 57% |
| 105 | 6.80 to 6.86 | 0.90 | 0.07 | 0.906 | Zn 58% |
| 106 | 6.87 to 6.97 | 0.90 | 0.04 | 0.904 | Zn 59% |
| 107 | 6.92 to 7.06 | 0.91 | 0.11 | 0.902 | Zn 59% |
| 108 | 7.04 to 7.52 | 0.80 | 0.04 | 0.896 | Zn 60% |

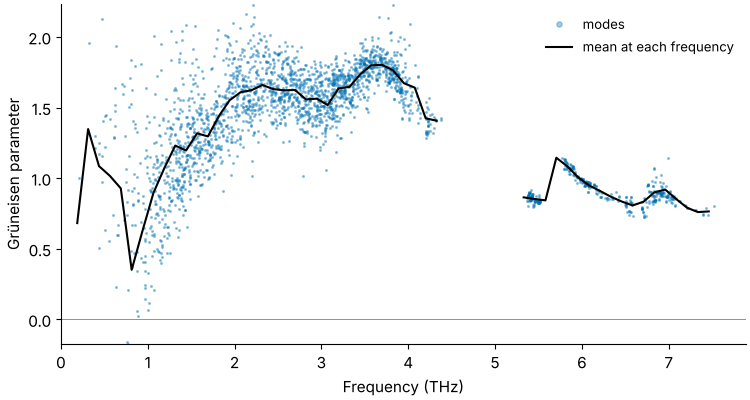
The volume Grüneisen parameters of 2,500 modes of F3 picked at random from the mesh, of which 23 lie outside the plot. A positive one softens as the crystal swells. Modes with a negative one hold 0.7% of the heat capacity at 300 K.

#### Expansion to first order

Warming at a fixed cell builds up a thermal pressure, positive in compression, whose slope with temperature is Σ c·γᵢ/V over the modes, where c is a mode's heat capacity. Letting the cell yield turns that into α = S·Σ c·γ/V. At 300 K, Cv = 2.9271 k per atom and V = 31.997 Å³ per atom, so Cv/V = 1.2630 MPa/K.

| Direction | γ, weighted by heat capacity | Thermal pressure's slope (MPa/K) | α (10⁻⁶/K) |
| --- | --- | --- | --- |
| xx | 1.494 | 1.887 | 24.18 |
| yy | 1.496 | 1.890 | 26.05 |
| zz | 1.208 | 1.526 | 11.11 |
| yz | −0.030 | −0.038 | −3.18 |
| xz | −0.003 | −0.004 | 1.12 |
| xy | 0.021 | 0.027 | 8.86 |

The first three add up to a volume coefficient of 61.3×10⁻⁶/K, and the shears are engineering strains. The tensor's principal values are 10.9, 20.8, 29.7×10⁻⁶/K. Zero-point motion alone swells the static cell by 0.44% in volume. The heat capacity at constant pressure adds T·V·α·C·α, which is 0.0780 k per atom at 300 K.

| T (K) | γ = αBV/Cv | α along a (10⁻⁶/K) | along b | along c | α volume | Volume over the static one (%) | Cp (J/(K mol of atoms)) |
| --- | --- | --- | --- | --- | --- | --- | --- |
| 30 | 1.335 | 8.95 | 10.01 | −0.27 | 18.53 | 0.462 | 7.753 |
| 40 | 1.392 | 12.65 | 13.99 | 1.34 | 27.76 | 0.486 | 11.153 |
| 50 | 1.416 | 15.42 | 16.94 | 2.98 | 35.08 | 0.517 | 13.863 |
| 75 | 1.428 | 19.47 | 21.19 | 6.16 | 46.51 | 0.621 | 18.278 |
| 100 | 1.424 | 21.41 | 23.19 | 8.11 | 52.38 | 0.745 | 20.695 |
| 125 | 1.419 | 22.45 | 24.24 | 9.30 | 55.64 | 0.881 | 22.114 |
| 150 | 1.415 | 23.05 | 24.85 | 10.05 | 57.61 | 1.022 | 23.009 |
| 200 | 1.411 | 23.70 | 25.50 | 10.88 | 59.72 | 1.316 | 24.041 |
| 250 | 1.408 | 24.01 | 25.81 | 11.30 | 60.76 | 1.618 | 24.613 |
| 300 | 1.407 | 24.18 | 25.98 | 11.54 | 61.34 | 1.923 | 24.986 |
| 350 | 1.406 | 24.28 | 26.08 | 11.69 | 61.70 | 2.231 | 25.260 |
| 400 | 1.405 | 24.35 | 26.15 | 11.78 | 61.93 | 2.540 | 25.479 |
| 450 | 1.405 | 24.40 | 26.20 | 11.85 | 62.09 | 2.850 | 25.665 |
| 500 | 1.405 | 24.43 | 26.23 | 11.90 | 62.21 | 3.161 | 25.831 |
| 600 | 1.404 | 24.48 | 26.28 | 11.96 | 62.36 | 3.784 | 26.127 |
| 700 | 1.404 | 24.51 | 26.30 | 12.00 | 62.45 | 4.408 | 26.395 |
| 800 | 1.404 | 24.52 | 26.32 | 12.03 | 62.51 | 5.033 | 26.649 |

Under 30 K the mesh is too coarse for the few modes that count. By 900 K the strain from warming has passed 1.7% in the mean or 3% in one direction, and a theory of first order gives no value.

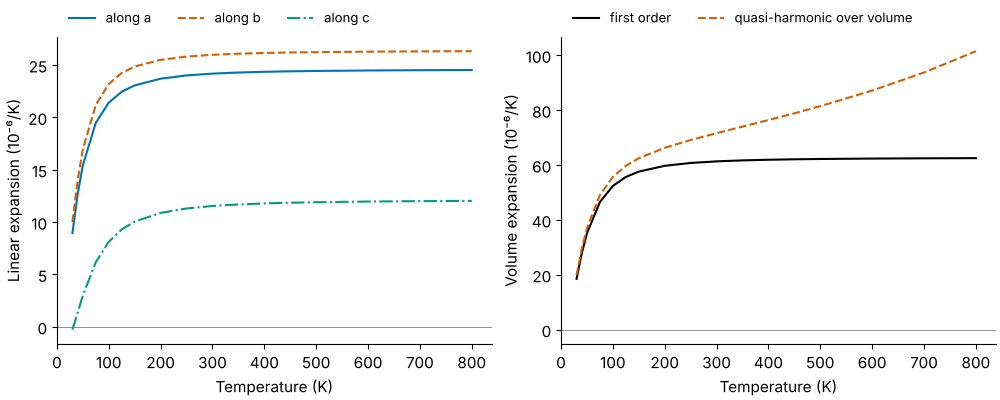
The coefficients of thermal expansion of F3, along the conventional cell's axes to first order (left) and of its volume (right). The first-order curves end before the strain from warming passes 1.7% in the mean or 3% in one direction. The quasi-harmonic curve ends where its least free energy leaves the volumes in the fit, or at 1,000 K.

#### The quasi-harmonic approximation over volume

At each of these volumes the cell's shape and the atoms were relaxed in the static potential, and the phonons were calculated again. Energies are in meV per atom, the static one being measured from the static minimum.

| Change (%) | Volume (Å³/atom) | Static energy | Static pressure (GPa) | Lowest mode (THz) | Mean (THz) | Phonons' free energy at 0 K | 300 K | 600 K | 900 K | In the fit |
| --- | --- | --- | --- | --- | --- | --- | --- | --- | --- | --- |
| −3.5 | 30.877 | 3.82 | 1.134 | 0.16 | 3.186 | 19.76 | −62.05 | −233.19 | −444.57 | yes |
| −2.0 | 31.357 | 1.21 | 0.617 | 0.16 | 3.119 | 19.35 | −63.72 | −236.47 | −449.47 | yes |
| −1.0 | 31.677 | 0.30 | 0.299 | 0.15 | 3.077 | 19.09 | −64.82 | −238.64 | −452.72 | yes |
| 0.0 | 31.997 | 0.00 | 0.000 | 0.16 | 3.035 | 18.83 | −65.93 | −240.81 | −455.97 | yes |
| 1.0 | 32.317 | 0.28 | −0.281 | 0.15 | 2.994 | 18.57 | −67.05 | −243.02 | −459.27 | yes |
| 2.0 | 32.637 | 1.11 | −0.543 | 0.15 | 2.954 | 18.33 | −68.17 | −245.24 | −462.58 | yes |
| 3.5 | 33.117 | 3.29 | −0.906 | 0.15 | 2.896 | 17.97 | −69.86 | −248.57 | −467.57 | yes |
| 5.0 | 33.597 | 6.50 | −1.234 | 0.14 | 2.840 | 17.62 | −71.58 | −251.95 | −472.63 | yes |
| 7.0 | 34.237 | 12.22 | −1.618 | 0.13 | 2.769 | 17.18 | −73.93 | −256.61 | −479.60 | yes |
| 9.5 | 35.037 | 20.62 | −1.921 | 0.12 | 2.710 | 16.81 | −75.75 | −260.20 | −484.98 | no |

Modes that are imaginary or under 0.1 THz are left out of the sums, and take their entropy with them. So the fit uses the longest run of volumes round the static one in which a real lowest mode keeps a third of its frequency, the share that is left out changes by under 0.05%, the cell relaxed, and the results lie on smooth curves.

The static energy is fitted by a third-order Birch–Murnaghan curve, which gives the calculated pressures within 0.01 GPa, and the phonons' free energy by a parabola, which misses it at 300 K by at most 0.021 meV per atom. Their sum F is least at the equilibrium volume. There B = V·∂²F/∂V², α = (∂s/∂V)/B with s the entropy, and Cp = Cv + T·V·B·α².

| T (K) | Volume (Å³/atom) | B (GPa) | α volume (10⁻⁶/K) | The same to first order | Cp (J/(K mol of atoms)) |
| --- | --- | --- | --- | --- | --- |
| 0 | 32.1388 | 28.5 | 0.0 | 0.0 | 0.000 |
| 50 | 32.1640 | 28.3 | 37.0 | 35.1 | 13.957 |
| 75 | 32.1993 | 28.0 | 49.1 | 46.5 | 18.364 |
| 100 | 32.2413 | 27.7 | 55.7 | 52.4 | 20.773 |
| 125 | 32.2883 | 27.4 | 59.7 | 55.6 | 22.189 |
| 150 | 32.3379 | 27.1 | 62.5 | 57.6 | 23.085 |
| 200 | 32.4421 | 26.6 | 66.3 | 59.7 | 24.129 |
| 250 | 32.5521 | 26.0 | 69.1 | 60.8 | 24.726 |
| 300 | 32.6672 | 25.4 | 71.6 | 61.3 | 25.135 |
| 350 | 32.7864 | 24.7 | 74.0 | 61.7 | 25.457 |
| 400 | 32.9099 | 24.1 | 76.4 | 61.9 | 25.737 |
| 450 | 33.0376 | 23.5 | 78.9 | 62.1 | 25.998 |
| 500 | 33.1703 | 22.9 | 81.5 | 62.2 | 26.254 |
| 600 | 33.4508 | 21.5 | 87.2 | 62.4 | 26.783 |
| 700 | 33.7549 | 20.2 | 93.7 | 62.5 | 27.369 |
| 800 | 34.0849 | 18.8 | 101.5 | 62.5 | 28.051 |

By 900 K the least free energy has left the volumes in the fit, and no value is given.

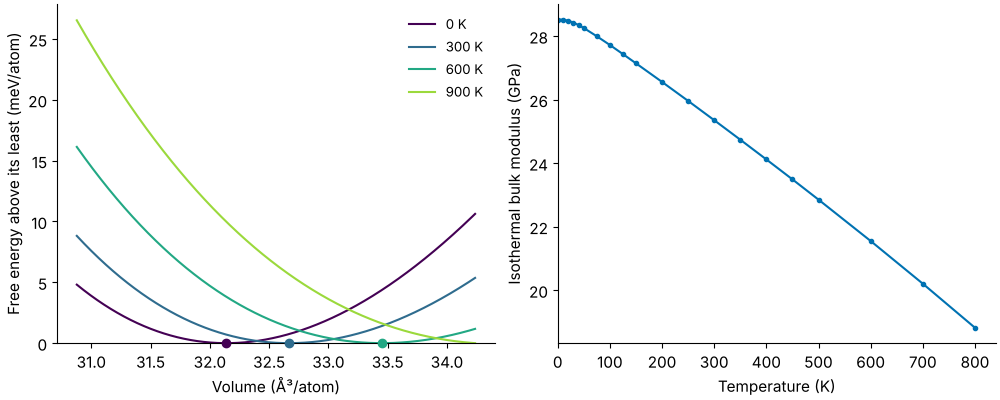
The fitted quasi-harmonic free energy of F3 against volume, each curve measured from its own lowest value, with a dot on each minimum that lies inside the range (left). The bulk modulus is the curvature at the minimum (right).

#### Error bars

The first-order calculation was repeated with a supercell of 144 atoms, a mesh of 8×8×2 and strains of ±1.0%. Its lowest mode is 0.24 THz. At 300 K the two runs give the following.

| Run | α along a (10⁻⁶/K) | along b | along c | α volume | γ = αBV/Cv | Static B (GPa) | Cp (J/(K mol of atoms)) | Entropy (J/(K mol of atoms)) |
| --- | --- | --- | --- | --- | --- | --- | --- | --- |
| Main | 24.18 | 25.98 | 11.54 | 61.34 | 1.41 | 28.97 | 24.99 | 46.76 |
| Repeated | 23.93 | 25.35 | 12.27 | 61.28 | 1.41 | 28.97 | 24.98 | 46.81 |

The fit over volume was repeated without an outer volume.

| Fit | B (GPa) | α volume (10⁻⁶/K) |
| --- | --- | --- |
| All volumes | 25.35 | 71.62 |
| Without the smallest | 25.28 | 71.69 |
| Without the largest | 25.56 | 70.70 |

| Value | Source | Arithmetic | Change |
| --- | --- | --- | --- |
| Volume expansion, first order (10⁻⁶/K) | supercell, mesh and strain | 61.28 − 61.34 | −0.06 |
| Volume expansion, first order (10⁻⁶/K) | the two theories | 71.62 − 61.34 | 10.28 |
| Volume expansion, quasi-harmonic over volume (10⁻⁶/K) | the two theories | 61.34 − 71.62 | −10.28 |
| Volume expansion, quasi-harmonic over volume (10⁻⁶/K) | the fit's range | 70.70 − 71.62 | −0.92 |
| Grüneisen parameter, αBV/Cv | supercell, mesh and strain | 1.41 − 1.41 | 0.00 |
| Grüneisen parameter, αBV/Cv | the two theories | 10.28 × 0.0229, which is BV/Cv in 10⁶ K | 0.24 |
| Cp (J/(K mol of atoms)) | supercell, mesh and strain | 24.98 − 24.99 | −0.01 |
| Cp (J/(K mol of atoms)) | the expansion's bar | 2 × 10.28/61.34 × 0.65, which is Cp − Cv | 0.22 |
| Vibrational entropy (J/(K mol of atoms)) | supercell, mesh and strain | 46.81 − 46.76 | 0.05 |
| Static bulk modulus (GPa) | supercell, mesh and strain | 28.97 − 28.97 | 0.00 |
| Bulk modulus, quasi-harmonic over volume (GPa) | the fit's range | 25.56 − 25.35 | 0.21 |

A value's bar is the root of the sum of the squares of its changes, and at least one in the last place that is printed.

### The polymorph's values

| At 300 K | Value | Error bar | The bar covers |
| --- | --- | --- | --- |
| Volume expansion, first order (10⁻⁶/K) | 61.3 | ±10.3 | supercell, mesh and strain; the two theories |
| Volume expansion, quasi-harmonic over volume (10⁻⁶/K) | 71.6 | ±10.3 | the two theories; the fit's range |
| Grüneisen parameter, αBV/Cv | 1.41 | ±0.24 | supercell, mesh and strain; the two theories |
| Cp (J/(K mol of atoms)) | 24.99 | ±0.22 | supercell, mesh and strain; the expansion's bar |
| Vibrational entropy (J/(K mol of atoms)) | 46.76 | ±0.05 | supercell, mesh and strain |
| Static bulk modulus (GPa) | 29.0 | ±0.1 | supercell, mesh and strain |
| Bulk modulus, quasi-harmonic over volume (GPa) | 25.4 | ±0.2 | the fit's range |
| Cp (J/(g K)) | 0.270 | ±0.002 | supercell, mesh and strain; the expansion's bar |
| Debye temperature of the hot limit, from the mean square frequency (K) | 212 | not calculated | nothing |

The linear expansion of F3 at 300 K, to first order and in 10⁻⁶/K, is:

| Run | Along a | Along b | Along c | Least principal value | Middle | Greatest |
| --- | --- | --- | --- | --- | --- | --- |
| Main | 24.2 | 26.0 | 11.5 | 10.9 | 20.8 | 29.7 |
| Repeated with other settings | 23.9 | 25.3 | 12.3 | 11.8 | 20.6 | 28.9 |

As a test, six supercells were drawn from the harmonic phonons' own distribution of displacements, with zero-point motion. This is the rms force that the harmonic constants miss in them, as a share of the whole, at the first of 100, 300 and 600 K where it passes 40%. A large share need not shift an element's mean frequency much.

| T (K) | All atoms of F3 | Zn | Br | Ba | Eu |
| --- | --- | --- | --- | --- | --- |
| 600 | 45% | 40% | 43% | 44% | 56% |

No bar covers anharmonicity beyond the quasi-harmonic level or the functional's error. The potential has no spins, so magnetic order, its heat capacity and its coupling to the lattice are left out. In F3 45% of the rms force at 600 K isn't harmonic, so its values at that temperature and above are rough. No separate long-range electric term is added to the phonons, so the splitting of longitudinal from transverse optical modes is missing at Γ and rough near it. Values above room temperature assume that the phase survives.

## Thermal conductivity of the lattice of polymorph F3

The phonons here are calculated in the learned interatomic potential that was used for the structure search.

Phonons carry heat in two ways. Each mode travels as a particle until it is scattered, which gives κ = Σ c·v·v·τ/V from its heat capacity c, group velocity v and lifetime τ. Where branches lie closer together than their widths, heat also passes between them like a wave. That second part, the coherence, comes from the terms of the Green–Kubo formula that join two different branches at one wave vector, each weighted by a Lorentzian of their difference in frequency with the sum of their widths. It is negligible in simple crystals, but its share grows with temperature, and it can dominate in large or soft cells. Both need the modes' widths, and so the cubic part of the energy.

Polymorph F3 is an ensemble of orderings, and the values are those of ordering F3-1 (P1, 36 atoms) alone. It stands for 8% of the weight at 300 K, which is its own and that of any other orderings that weren't calculated and are assigned to it. It is periodic, so disorder among the sites isn't included.

### Polymorph F3

The structure (36 atoms in the primitive cell) is at rest in the potential, and its harmonic constants come from a supercell of 288 atoms.

#### How anharmonic it is

Six supercells were drawn at each temperature from the harmonic phonons' own distribution of displacements, with zero-point motion and without modes under 0.3 THz. The measure is the rms of the force that the harmonic constants miss, over the rms of the whole force. Perturbation theory is taken here to be rough where that passes 0.4.

| T (K) | All atoms | Zn | Br | Ba | Eu |
| --- | --- | --- | --- | --- | --- |
| 100 | 0.206 | 0.236 | 0.194 | 0.176 | 0.224 |
| 300 | 0.314 | 0.321 | 0.305 | 0.328 | 0.342 |
| 600 | 0.449 | 0.397 | 0.434 | 0.444 | 0.557 |

#### Third-order force constants

Each atom of the primitive cell was moved by ±0.03 Å along each axis, together with each atom within 6.70 Å of it, in a supercell of 144 atoms. That took 53,208 supercells. From the force F on a third atom, Φ = −[F(+,+) − F(+,−) − F(−,+) + F(−,−)]/(4h²), where h is the step. The constants were kept for the 30,762 ordered sets of three atoms, the first in the primitive cell, that all lie within that range of one another. They should not depend on the order of the three, and averaging over the orders changed them by 1.17%. They should also sum to zero over any one atom, since moving the whole crystal costs nothing. The cut-off breaks that rule slightly, and restoring it changed them by 2.45%.

#### Widths

A mode decays into two others, or merges with one, at a rate given by the golden rule, and its width is that rate over 2π. The sum runs over a mesh of 147 wave vectors, of which 74 are distinct, with tetrahedra for the conservation of energy. Natural isotopes add a width that doesn't depend on temperature. Widths here are full widths in THz, and a lifetime is τ = 1/(2π × width). These are the optical modes at Γ. The rule fails for a mode that is wider than its frequency, and overstates the isotopes' width in a flat branch. No separate long-range electric term is added to the phonons, so the splitting of longitudinal from transverse optical modes is missing at Γ and rough near it.

| Mode | THz | Width at 100 K | 300 K | 600 K | From isotopes | Lifetime at 300 K (ps) |
| --- | --- | --- | --- | --- | --- | --- |
| 4 | 0.55 | 0.0079 | 0.0258 | 0.0519 | 0.0000 | 6.18 |
| 5 | 0.61 | 0.0101 | 0.0328 | 0.0662 | 0.0000 | 4.85 |
| 6 | 0.70 | 0.0099 | 0.0326 | 0.0658 | 0.0000 | 4.88 |
| 7 | 0.71 | 0.0092 | 0.0306 | 0.0617 | 0.0000 | 5.21 |
| 8 | 0.93 | 0.0126 | 0.0410 | 0.0828 | 0.0001 | 3.87 |
| 9 | 1.02 | 0.0137 | 0.0452 | 0.0913 | 0.0001 | 3.51 |
| 10 | 1.14 | 0.0268 | 0.0866 | 0.1746 | 0.0001 | 1.83 |
| 11 | 1.17 | 0.0653 | 0.2118 | 0.4268 | 0.0001 | 0.751 |
| 12 | 1.22 | 0.0388 | 0.1257 | 0.2532 | 0.0002 | 1.27 |
| 13 | 1.31 | 0.0238 | 0.0769 | 0.1549 | 0.0002 | 2.06 |
| 14 | 1.38 | 0.0154 | 0.0506 | 0.1021 | 0.0001 | 3.14 |
| 15 | 1.42 | 0.0186 | 0.0606 | 0.1221 | 0.0005 | 2.61 |
| 16 | 1.47 | 0.0128 | 0.0414 | 0.0834 | 0.0002 | 3.83 |
| 17 | 1.50 | 0.0177 | 0.0578 | 0.1166 | 0.0002 | 2.74 |
| 18 | 1.55 | 0.0344 | 0.1105 | 0.2224 | 0.0002 | 1.44 |
| 19 | 1.56 | 0.0494 | 0.1575 | 0.3169 | 0.0001 | 1.01 |
| 20 | 1.58 | 0.0220 | 0.0713 | 0.1437 | 0.0002 | 2.23 |
| 21 | 1.62 | 0.0235 | 0.0767 | 0.1546 | 0.0002 | 2.07 |
| 22 | 1.63 | 0.0240 | 0.0782 | 0.1576 | 0.0002 | 2.03 |
| 23 | 1.64 | 0.0469 | 0.1523 | 0.3069 | 0.0001 | 1.04 |
| 24 | 1.67 | 0.0168 | 0.0550 | 0.1110 | 0.0002 | 2.88 |
| 25 | 1.68 | 0.0273 | 0.0882 | 0.1777 | 0.0001 | 1.80 |
| 26 | 1.72 | 0.0218 | 0.0707 | 0.1425 | 0.0002 | 2.24 |
| 27 | 1.74 | 0.0179 | 0.0579 | 0.1168 | 0.0001 | 2.74 |
| 28 | 1.79 | 0.0217 | 0.0700 | 0.1409 | 0.0003 | 2.26 |
| 29 | 1.84 | 0.0617 | 0.2028 | 0.4092 | 0.0006 | 0.783 |
| 30 | 1.85 | 0.0299 | 0.0960 | 0.1934 | 0.0004 | 1.65 |
| 31 | 1.90 | 0.0277 | 0.0899 | 0.1811 | 0.0005 | 1.76 |
| 32 | 1.91 | 0.0375 | 0.1195 | 0.2404 | 0.0003 | 1.33 |
| 33 | 1.96 | 0.0371 | 0.1205 | 0.2429 | 0.0003 | 1.32 |
| 34 | 1.97 | 0.0241 | 0.0776 | 0.1563 | 0.0004 | 2.04 |
| 35 | 2.06 | 0.0228 | 0.0720 | 0.1447 | 0.0004 | 2.20 |
| 36 | 2.07 | 0.0215 | 0.0682 | 0.1371 | 0.0004 | 2.32 |
| 37 | 2.12 | 0.0473 | 0.1533 | 0.3089 | 0.0004 | 1.04 |
| 38 | 2.15 | 0.0229 | 0.0730 | 0.1468 | 0.0002 | 2.17 |
| 39 | 2.17 | 0.0389 | 0.1218 | 0.2447 | 0.0004 | 1.30 |
| 40 | 2.19 | 0.0248 | 0.0788 | 0.1585 | 0.0003 | 2.01 |
| 41 | 2.23 | 0.0339 | 0.1110 | 0.2241 | 0.0005 | 1.43 |
| 42 | 2.26 | 0.0288 | 0.0920 | 0.1852 | 0.0006 | 1.72 |
| 43 | 2.28 | 0.0303 | 0.0963 | 0.1937 | 0.0004 | 1.65 |
| 44 | 2.33 | 0.0398 | 0.1233 | 0.2473 | 0.0004 | 1.29 |
| 45 | 2.40 | 0.0308 | 0.0982 | 0.1977 | 0.0005 | 1.61 |
| 46 | 2.41 | 0.0324 | 0.1011 | 0.2030 | 0.0003 | 1.57 |
| 47 | 2.43 | 0.0310 | 0.1002 | 0.2019 | 0.0006 | 1.58 |
| 48 | 2.45 | 0.0338 | 0.1076 | 0.2166 | 0.0004 | 1.47 |
| 49 | 2.46 | 0.0363 | 0.1116 | 0.2239 | 0.0003 | 1.42 |
| 50 | 2.52 | 0.0321 | 0.0988 | 0.1982 | 0.0005 | 1.60 |
| 51 | 2.55 | 0.0235 | 0.0731 | 0.1468 | 0.0004 | 2.16 |
| 52 | 2.62 | 0.0274 | 0.0841 | 0.1685 | 0.0008 | 1.88 |
| 53 | 2.63 | 0.0314 | 0.0972 | 0.1950 | 0.0005 | 1.63 |
| 54 | 2.67 | 0.0353 | 0.1101 | 0.2211 | 0.0005 | 1.44 |
| 55 | 2.68 | 0.0388 | 0.1177 | 0.2358 | 0.0005 | 1.35 |
| 56 | 2.77 | 0.0403 | 0.1208 | 0.2416 | 0.0005 | 1.31 |
| 57 | 2.83 | 0.0341 | 0.1065 | 0.2139 | 0.0007 | 1.49 |
| 58 | 2.93 | 0.0353 | 0.1067 | 0.2138 | 0.0007 | 1.48 |
| 59 | 3.01 | 0.0276 | 0.0830 | 0.1661 | 0.0014 | 1.89 |
| 60 | 3.04 | 0.0254 | 0.0770 | 0.1542 | 0.0020 | 2.01 |
| 61 | 3.08 | 0.0446 | 0.1340 | 0.2683 | 0.0007 | 1.18 |
| 62 | 3.09 | 0.0372 | 0.1132 | 0.2269 | 0.0013 | 1.39 |
| 63 | 3.15 | 0.0479 | 0.1434 | 0.2869 | 0.0012 | 1.10 |
| 64 | 3.17 | 0.0380 | 0.1151 | 0.2306 | 0.0007 | 1.37 |
| 65 | 3.19 | 0.0415 | 0.1237 | 0.2474 | 0.0009 | 1.28 |
| 66 | 3.20 | 0.0449 | 0.1332 | 0.2661 | 0.0012 | 1.18 |
| 67 | 3.21 | 0.0400 | 0.1195 | 0.2391 | 0.0006 | 1.32 |
| 68 | 3.26 | 0.0574 | 0.1682 | 0.3357 | 0.0013 | 0.939 |
| 69 | 3.28 | 0.0305 | 0.0926 | 0.1856 | 0.0013 | 1.69 |
| 70 | 3.31 | 0.0389 | 0.1154 | 0.2307 | 0.0011 | 1.37 |
| 71 | 3.38 | 0.0477 | 0.1409 | 0.2814 | 0.0012 | 1.12 |
| 72 | 3.41 | 0.0429 | 0.1279 | 0.2558 | 0.0010 | 1.24 |
| 73 | 3.48 | 0.0258 | 0.0778 | 0.1559 | 0.0014 | 2.01 |
| 74 | 3.53 | 0.0514 | 0.1518 | 0.3034 | 0.0009 | 1.04 |
| 75 | 3.54 | 0.0462 | 0.1350 | 0.2695 | 0.0011 | 1.17 |
| 76 | 3.58 | 0.0505 | 0.1470 | 0.2932 | 0.0010 | 1.08 |
| 77 | 3.59 | 0.0469 | 0.1378 | 0.2752 | 0.0010 | 1.15 |
| 78 | 3.61 | 0.0783 | 0.2246 | 0.4472 | 0.0011 | 0.705 |
| 79 | 3.64 | 0.0473 | 0.1396 | 0.2789 | 0.0018 | 1.13 |
| 80 | 3.65 | 0.0417 | 0.1220 | 0.2435 | 0.0016 | 1.29 |
| 81 | 3.69 | 0.0677 | 0.1947 | 0.3879 | 0.0022 | 0.808 |
| 82 | 3.72 | 0.0652 | 0.1881 | 0.3748 | 0.0010 | 0.842 |
| 83 | 3.74 | 0.0382 | 0.1113 | 0.2221 | 0.0010 | 1.42 |
| 84 | 3.82 | 0.0516 | 0.1480 | 0.2947 | 0.0025 | 1.06 |
| 85 | 3.84 | 0.0599 | 0.1728 | 0.3444 | 0.0035 | 0.903 |
| 86 | 3.85 | 0.0529 | 0.1561 | 0.3118 | 0.0022 | 1.01 |
| 87 | 3.90 | 0.0610 | 0.1751 | 0.3487 | 0.0026 | 0.896 |
| 88 | 3.92 | 0.0645 | 0.1837 | 0.3656 | 0.0041 | 0.847 |
| 89 | 3.95 | 0.0597 | 0.1729 | 0.3448 | 0.0015 | 0.912 |
| 90 | 3.96 | 0.0518 | 0.1471 | 0.2926 | 0.0017 | 1.07 |
| 91 | 4.02 | 0.1243 | 0.3544 | 0.7053 | 0.0006 | 0.448 |
| 92 | 4.40 | 0.1082 | 0.3037 | 0.6033 | 0.0000 | 0.524 |
| 93 | 5.42 | 0.0794 | 0.2179 | 0.4318 | 0.0122 | 0.692 |
| 94 | 5.44 | 0.0621 | 0.1718 | 0.3409 | 0.0029 | 0.911 |
| 95 | 5.51 | 0.0608 | 0.1681 | 0.3335 | 0.0048 | 0.921 |
| 96 | 5.53 | 0.0549 | 0.1530 | 0.3039 | 0.0032 | 1.02 |
| 97 | 5.74 | 0.0620 | 0.1915 | 0.3847 | 0.0000 | 0.831 |
| 98 | 5.78 | 0.0637 | 0.1880 | 0.3758 | 0.0049 | 0.825 |
| 99 | 5.95 | 0.0397 | 0.1131 | 0.2252 | 0.0401 | 1.04 |
| 100 | 5.97 | 0.0394 | 0.1130 | 0.2251 | 0.0058 | 1.34 |
| 101 | 6.04 | 0.0381 | 0.1092 | 0.2176 | 0.0177 | 1.25 |
| 102 | 6.05 | 0.0323 | 0.0937 | 0.1869 | 0.0087 | 1.55 |
| 103 | 6.57 | 0.0208 | 0.0557 | 0.1102 | 0.1583 | 0.744 |
| 104 | 6.76 | 0.0436 | 0.1160 | 0.2291 | 0.0401 | 1.02 |
| 105 | 6.85 | 0.0209 | 0.0558 | 0.1102 | 0.0585 | 1.39 |
| 106 | 6.90 | 0.0275 | 0.0735 | 0.1451 | 0.0711 | 1.10 |
| 107 | 7.02 | 0.0457 | 0.1212 | 0.2392 | 0.0287 | 1.06 |
| 108 | 7.54 | 0.1174 | 0.3071 | 0.6049 | 0.0000 | 0.518 |

Over the whole mesh at 300 K, with the branches numbered by frequency and the means weighted by heat capacity:

| Branch | Mean THz | Heat capacity (kJ/(m³ K)) | Mean speed (km/s) | Mean width (THz) | Particle conductivity (mW/(m K)) |
| --- | --- | --- | --- | --- | --- |
| 1 | 0.67 | 11.9 | 0.925 | 0.0350 | 32.7 |
| 2 | 0.73 | 11.9 | 0.901 | 0.0313 | 45.6 |
| 3 | 0.84 | 11.9 | 0.834 | 0.0341 | 29.8 |
| 4 | 0.90 | 12.0 | 0.771 | 0.0335 | 22.7 |
| 5 | 0.97 | 12.0 | 0.640 | 0.0402 | 26.2 |
| 6 | 1.02 | 12.0 | 0.608 | 0.0429 | 11.4 |
| 7 | 1.08 | 12.0 | 0.519 | 0.0430 | 6.9 |
| 8 | 1.12 | 12.0 | 0.433 | 0.0459 | 3.9 |
| 9 | 1.17 | 12.0 | 0.387 | 0.0473 | 3.0 |
| 10 | 1.21 | 11.9 | 0.472 | 0.0512 | 6.9 |
| 11 | 1.25 | 11.9 | 0.284 | 0.0627 | 1.2 |
| 12 | 1.29 | 11.9 | 0.272 | 0.0661 | 1.0 |
| 13 | 1.32 | 11.9 | 0.276 | 0.0650 | 1.0 |
| 14 | 1.36 | 11.9 | 0.290 | 0.0707 | 0.9 |
| 15 | 1.39 | 11.9 | 0.255 | 0.0687 | 0.7 |
| 16 | 1.43 | 11.9 | 0.273 | 0.0636 | 1.0 |
| 17 | 1.46 | 11.9 | 0.248 | 0.0646 | 0.9 |
| 18 | 1.49 | 11.9 | 0.235 | 0.0664 | 0.6 |
| 19 | 1.52 | 11.9 | 0.225 | 0.0682 | 0.6 |
| 20 | 1.55 | 11.9 | 0.231 | 0.0681 | 0.6 |
| 21 | 1.58 | 11.9 | 0.227 | 0.0644 | 0.6 |
| 22 | 1.62 | 11.9 | 0.213 | 0.0620 | 0.6 |
| 23 | 1.66 | 11.9 | 0.242 | 0.0635 | 0.7 |
| 24 | 1.70 | 11.9 | 0.259 | 0.0623 | 0.8 |
| 25 | 1.74 | 11.9 | 0.311 | 0.0696 | 1.1 |
| 26 | 1.78 | 11.9 | 0.238 | 0.0740 | 0.6 |
| 27 | 1.82 | 11.9 | 0.354 | 0.0799 | 1.3 |
| 28 | 1.86 | 11.9 | 0.309 | 0.0905 | 0.9 |
| 29 | 1.90 | 11.9 | 0.354 | 0.0995 | 1.2 |
| 30 | 1.94 | 11.9 | 0.311 | 0.0961 | 0.8 |
| 31 | 1.98 | 11.9 | 0.270 | 0.0964 | 0.6 |
| 32 | 2.02 | 11.9 | 0.302 | 0.1017 | 0.7 |
| 33 | 2.06 | 11.9 | 0.304 | 0.1063 | 0.6 |
| 34 | 2.09 | 11.9 | 0.294 | 0.1054 | 0.6 |
| 35 | 2.13 | 11.9 | 0.356 | 0.1072 | 0.9 |
| 36 | 2.17 | 11.9 | 0.290 | 0.1030 | 0.6 |
| 37 | 2.20 | 11.9 | 0.289 | 0.1089 | 0.6 |
| 38 | 2.24 | 11.9 | 0.350 | 0.1093 | 0.8 |
| 39 | 2.27 | 11.9 | 0.278 | 0.1120 | 0.5 |
| 40 | 2.31 | 11.9 | 0.349 | 0.1179 | 0.8 |
| 41 | 2.35 | 11.8 | 0.348 | 0.1135 | 0.9 |
| 42 | 2.39 | 11.8 | 0.328 | 0.1090 | 0.7 |
| 43 | 2.43 | 11.8 | 0.308 | 0.1110 | 0.7 |
| 44 | 2.47 | 11.8 | 0.364 | 0.1130 | 0.9 |
| 45 | 2.50 | 11.8 | 0.390 | 0.1121 | 1.0 |
| 46 | 2.53 | 11.8 | 0.398 | 0.1102 | 1.0 |
| 47 | 2.56 | 11.8 | 0.434 | 0.1110 | 1.2 |
| 48 | 2.59 | 11.8 | 0.427 | 0.1094 | 1.2 |
| 49 | 2.63 | 11.8 | 0.373 | 0.1132 | 0.9 |
| 50 | 2.66 | 11.8 | 0.363 | 0.1086 | 0.9 |
| 51 | 2.69 | 11.8 | 0.381 | 0.1070 | 1.0 |
| 52 | 2.72 | 11.8 | 0.375 | 0.1014 | 1.0 |
| 53 | 2.75 | 11.8 | 0.322 | 0.1018 | 0.8 |
| 54 | 2.78 | 11.8 | 0.338 | 0.1039 | 0.8 |
| 55 | 2.81 | 11.8 | 0.311 | 0.1036 | 0.7 |
| 56 | 2.85 | 11.8 | 0.315 | 0.1066 | 0.7 |
| 57 | 2.89 | 11.8 | 0.300 | 0.1069 | 0.6 |
| 58 | 2.92 | 11.8 | 0.317 | 0.1061 | 0.7 |
| 59 | 2.96 | 11.8 | 0.301 | 0.1065 | 0.6 |
| 60 | 2.99 | 11.8 | 0.283 | 0.1060 | 0.5 |
| 61 | 3.01 | 11.8 | 0.267 | 0.1097 | 0.5 |
| 62 | 3.05 | 11.8 | 0.230 | 0.1096 | 0.4 |
| 63 | 3.07 | 11.7 | 0.250 | 0.1118 | 0.4 |
| 64 | 3.10 | 11.7 | 0.193 | 0.1146 | 0.3 |
| 65 | 3.13 | 11.7 | 0.232 | 0.1195 | 0.3 |
| 66 | 3.16 | 11.7 | 0.250 | 0.1227 | 0.4 |
| 67 | 3.19 | 11.7 | 0.205 | 0.1248 | 0.3 |
| 68 | 3.22 | 11.7 | 0.219 | 0.1373 | 0.3 |
| 69 | 3.25 | 11.7 | 0.203 | 0.1344 | 0.2 |
| 70 | 3.28 | 11.7 | 0.230 | 0.1329 | 0.3 |
| 71 | 3.31 | 11.7 | 0.268 | 0.1310 | 0.4 |
| 72 | 3.34 | 11.7 | 0.286 | 0.1306 | 0.4 |
| 73 | 3.37 | 11.7 | 0.308 | 0.1308 | 0.5 |
| 74 | 3.40 | 11.7 | 0.285 | 0.1326 | 0.4 |
| 75 | 3.42 | 11.7 | 0.288 | 0.1332 | 0.4 |
| 76 | 3.45 | 11.7 | 0.292 | 0.1476 | 0.4 |
| 77 | 3.49 | 11.7 | 0.280 | 0.1572 | 0.4 |
| 78 | 3.52 | 11.7 | 0.262 | 0.1551 | 0.3 |
| 79 | 3.56 | 11.7 | 0.273 | 0.1334 | 0.4 |
| 80 | 3.60 | 11.7 | 0.255 | 0.1314 | 0.4 |
| 81 | 3.63 | 11.7 | 0.276 | 0.1417 | 0.5 |
| 82 | 3.66 | 11.6 | 0.284 | 0.1429 | 0.5 |
| 83 | 3.72 | 11.6 | 0.315 | 0.1503 | 0.5 |
| 84 | 3.75 | 11.6 | 0.288 | 0.1660 | 0.5 |
| 85 | 3.79 | 11.6 | 0.270 | 0.1682 | 0.4 |
| 86 | 3.82 | 11.6 | 0.253 | 0.1707 | 0.3 |
| 87 | 3.86 | 11.6 | 0.250 | 0.1817 | 0.3 |
| 88 | 3.89 | 11.6 | 0.288 | 0.1819 | 0.3 |
| 89 | 3.93 | 11.6 | 0.355 | 0.1794 | 0.6 |
| 90 | 4.00 | 11.6 | 0.467 | 0.1919 | 0.9 |
| 91 | 4.09 | 11.6 | 0.481 | 0.2157 | 0.8 |
| 92 | 4.22 | 11.5 | 0.431 | 0.2516 | 0.7 |
| 93 | 5.39 | 11.3 | 0.056 | 0.2287 | 0.0 |
| 94 | 5.42 | 11.3 | 0.054 | 0.1973 | 0.0 |
| 95 | 5.46 | 11.3 | 0.115 | 0.1727 | 0.1 |
| 96 | 5.51 | 11.2 | 0.060 | 0.1921 | 0.0 |
| 97 | 5.81 | 11.2 | 0.187 | 0.1905 | 0.1 |
| 98 | 5.89 | 11.1 | 0.233 | 0.1719 | 0.3 |
| 99 | 6.00 | 11.1 | 0.190 | 0.1794 | 0.2 |
| 100 | 6.05 | 11.1 | 0.200 | 0.1753 | 0.2 |
| 101 | 6.13 | 11.1 | 0.231 | 0.1338 | 0.3 |
| 102 | 6.28 | 11.0 | 0.536 | 0.0908 | 2.2 |
| 103 | 6.54 | 10.9 | 0.123 | 0.1724 | 0.1 |
| 104 | 6.73 | 10.9 | 0.151 | 0.1561 | 0.1 |
| 105 | 6.83 | 10.9 | 0.129 | 0.1997 | 0.1 |
| 106 | 6.91 | 10.8 | 0.204 | 0.1540 | 0.2 |
| 107 | 7.00 | 10.8 | 0.286 | 0.1640 | 0.4 |
| 108 | 7.22 | 10.7 | 0.595 | 0.2101 | 1.1 |

The heat capacity comes to 1.26 MJ/(m³ K), and the last column to 0.249 W/(m K). The mean mode moves at 0.32 km/s and has a width of 0.12 THz, against a mean spacing between branches of 7.52/108 = 0.070 THz. Weighted by the particle conductivity, the median speed is 1.30 km/s, the median lifetime 6.2 ps and the median mean free path 8.6 nm.

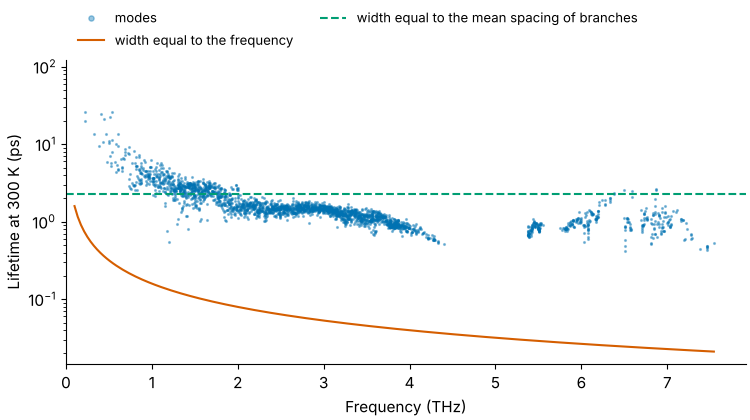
The lifetimes at 300 K of 2,500 modes of F3, picked at random from the mesh's distinct wave vectors. Modes below the dashed line overlap their neighbours, as do some above it where branches crowd. Below the solid line a mode would hardly oscillate, and none of those drawn lies there.

#### The conductivity

Conductivities are in W/(m K). x, y and z are the Cartesian axes in which the conventional cell's unit vectors are a = (1.000, 0.000, 0.000), b = (−0.008, 1.000, 0.000), c = (−0.086, −0.082, 0.993).

| T (K) | xx | yy | zz | yz | xz | xy | Mean as particles | Mean between branches | Mean in total | Width ÷ frequency, capped at 100%, mean by heat capacity |
| --- | --- | --- | --- | --- | --- | --- | --- | --- | --- | --- |
| 50 | 2.180 | 1.938 | 1.407 | −0.109 | −0.079 | −0.202 | 1.750 | 0.092 | 1.842 | 0.6% |
| 100 | 1.109 | 1.014 | 0.710 | −0.050 | −0.037 | −0.084 | 0.767 | 0.178 | 0.944 | 1.3% |
| 150 | 0.827 | 0.766 | 0.543 | −0.036 | −0.027 | −0.057 | 0.501 | 0.211 | 0.712 | 2.0% |
| 200 | 0.691 | 0.645 | 0.468 | −0.029 | −0.022 | −0.044 | 0.374 | 0.227 | 0.601 | 2.7% |
| 300 | 0.551 | 0.520 | 0.396 | −0.022 | −0.017 | −0.032 | 0.249 | 0.240 | 0.489 | 4.0% |
| 400 | 0.478 | 0.454 | 0.360 | −0.019 | −0.014 | −0.027 | 0.186 | 0.244 | 0.431 | 5.3% |
| 500 | 0.432 | 0.412 | 0.338 | −0.016 | −0.013 | −0.023 | 0.149 | 0.245 | 0.394 | 6.6% |
| 600 | 0.400 | 0.383 | 0.323 | −0.014 | −0.011 | −0.021 | 0.124 | 0.244 | 0.368 | 8.0% |
| 750 | 0.366 | 0.351 | 0.306 | −0.012 | −0.010 | −0.019 | 0.100 | 0.241 | 0.341 | 10.0% |
| 900 | 0.341 | 0.328 | 0.294 | −0.011 | −0.009 | −0.017 | 0.083 | 0.238 | 0.321 | 12.0% |

At 300 K the principal values are 0.389, 0.507 and 0.572, and the terms between branches give 49% of the mean. From 300 to 600 K the mean goes as T to the power −0.41, where particles with a classical heat capacity would give −1. The value at 50 K hangs on few modes, and is the least sure.

With the heat capacity C, the mean conductivity gives the diffusivity κ/C, which sets how fast a change of temperature spreads, and the effusivity √(κC), which sets how much heat a surface takes up.

| T (K) | κ (W/(m K)) | C (MJ/(m³ K)) | Diffusivity (mm²/s) | Effusivity (W √s/(m² K)) |
| --- | --- | --- | --- | --- |
| 100 | 0.944 | 1.07 | 0.886 | 1000 |
| 300 | 0.489 | 1.26 | 0.387 | 790 |
| 600 | 0.368 | 1.29 | 0.286 | 690 |

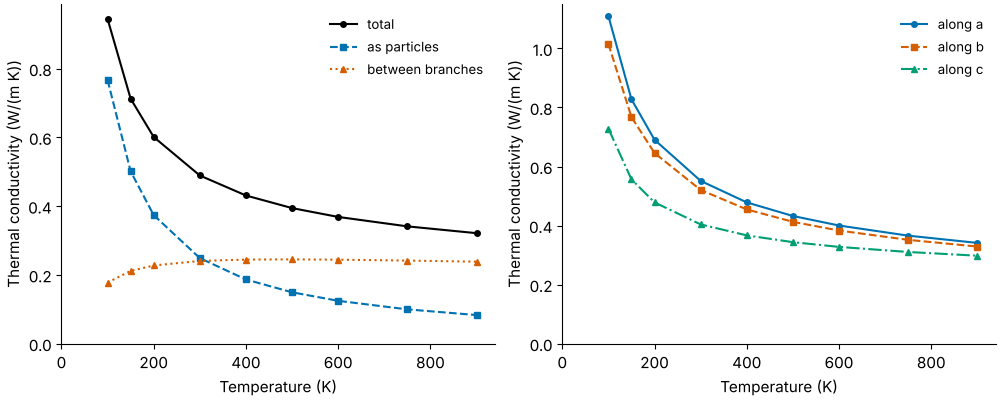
The lattice's thermal conductivity of F3, from the first run (on a mesh, with Lorentzian lines), as the mean over directions with its two parts (left), and in total along the conventional cell's axes (right).

#### Which phonons carry it

| Frequency (THz) | Particle conductivity at 300 K (mW/(m K)) |
| --- | --- |
| 0.00 to 0.38 | 19.2 |
| 0.38 to 0.75 | 109.6 |
| 0.75 to 1.13 | 54.6 |
| 1.13 to 1.51 | 13.0 |
| 1.51 to 1.89 | 8.0 |
| 1.89 to 2.26 | 7.4 |
| 2.26 to 2.64 | 9.0 |
| 2.64 to 3.02 | 9.0 |
| 3.02 to 3.39 | 4.7 |
| 3.39 to 3.77 | 4.8 |
| 3.77 to 4.15 | 3.3 |
| 4.15 to 4.53 | 0.7 |
| 4.53 to 4.90 | 0.0 |
| 4.90 to 5.28 | 0.0 |
| 5.28 to 5.66 | 0.1 |
| 5.66 to 6.04 | 0.7 |
| 6.04 to 6.41 | 2.3 |
| 6.41 to 6.79 | 0.4 |
| 6.79 to 7.17 | 1.0 |
| 7.17 to 7.54 | 0.7 |

| Mean free path up to (nm) | Share of the particle conductivity |
| --- | --- |
| 0.24 | 0.9% |
| 0.48 | 6.7% |
| 0.96 | 19.5% |
| 1.9 | 26.7% |
| 3.9 | 35.2% |
| 7.7 | 47.0% |
| 15 | 66.5% |
| 31 | 80.9% |
| 62 | 95.7% |

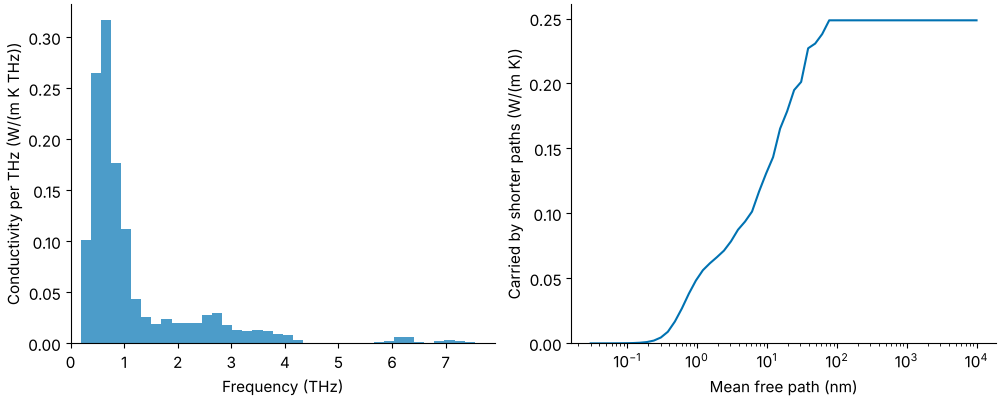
Which phonons of F3 carry the particle part of the conductivity at 300 K, by frequency (left) and accumulated over mean free path (right). Half of it comes from under 0.8 THz, and half from paths shorter than 8.6 nm.

Walls a distance L apart add a rate of about v/L to each mode. This is the mean conductivity with them, taking the terms between branches as unchanged, beside that of an isotopically pure crystal.

| T (K) | Large crystal | L = 10 nm | L = 30 nm | L = 100 nm | L = 1,000 nm | No isotopes |
| --- | --- | --- | --- | --- | --- | --- |
| 100 | 0.944 | 0.448 | 0.584 | 0.739 | 0.908 | 0.951 |
| 300 | 0.489 | 0.380 | 0.425 | 0.460 | 0.485 | 0.491 |
| 600 | 0.368 | 0.329 | 0.348 | 0.360 | 0.368 | 0.369 |

#### Convergence

At 300 K, as means over directions in W/(m K):

| Run | Wave vectors | Range of the constants (Å) | As particles | Between branches | Total |
| --- | --- | --- | --- | --- | --- |
| Main | 147 | 6.70 | 0.249 | 0.240 | 0.489 |
| Coarser mesh | 50 | 6.70 | 0.179 | 0.244 | 0.423 |
| Coarser mesh and shorter range | 50 | 5.49 | 0.191 | 0.243 | 0.434 |

The runs' differences give an error bar on the mean at 300 K. Where the finer mesh gives more, what a mesh misses is taken to go as its spacing.

| Source | Arithmetic | Change (W/(m K)) |
| --- | --- | --- |
| Mesh, carried on to an endless one | (0.489 − 0.423)/(∛(147/50) − 1) | 0.153 |
| Range of the constants | 0.434 − 0.423 | 0.011 |

The root of the sum of their squares is 0.153 W/(m K).

A finite mesh misses the longest sound waves, and relaxation times treat collisions that keep the crystal momentum as if they resisted the flow. Both tend to make the value too low, and leaving out four-phonon scattering and defects makes it too high.

### The polymorph's values

At 300 K the mean is 0.49 ± 0.15 W/(m K). That bar is the mean's alone, and covers the mesh and the range of the third-order constants, but those constants weren't tested against DFT for F3. It doesn't cover the harmonic supercell's size, four-phonon scattering, the shift of frequencies with temperature or defects, which may matter more.

At 300 K F3 conducts 0.551, 0.521 and 0.404 W/(m K) along its conventional axes a, b and c. Half of its particle part comes from mean free paths under 8.6 nm, and grains of 30 nm would bring the mean down to 0.425 W/(m K).

In F3 a coarser mesh changes the value at 300 K by −13%, so it isn't converged to better than that. The potential has no spins, so magnetic order, its heat capacity and its coupling to the lattice are left out. In F3 45% of the rms force at 600 K isn't harmonic, so its values at that temperature and above are rough. No separate long-range electric term is added to the phonons, so the splitting of longitudinal from transverse optical modes is missing at Γ and rough near it. The values are for a perfect crystal, and assume that the phase survives at each temperature.

The mesh misses the longest sound waves, which its part of the bar doesn't cover. In other structures that left the conductivity too low as a rule, most of all when cold.

## Powder patterns and thermal motion of polymorph F3

DFT here is VASP in r²SCAN+rVV10.

The phonons here are calculated in the learned interatomic potential that was used for the structure search.

A powder pattern is how a laboratory would recognise the phase. The lines' places follow from the cell by Bragg's law, λ = 2d sin θ, and their strengths from the structure factor F = Σ f·exp(−2π² g·U·g)·exp(2πi g·r), summed over the atoms. Here g is the reciprocal vector of length 1/d, r an atom's place, U its tensor of mean square displacements, and f its scattering strength. For X-rays f starts at the atomic number and falls with sin θ/λ, and for neutrons it's a fixed length, which doesn't grow with the atomic number. Both come from standard tables for neutral, natural atoms. The wavelength is set to λ = 1.5406 Å (copper Kα₁) throughout.

Polymorph F3 is an ensemble of orderings, and the values are those of ordering F3-1 (P1, 36 atoms) alone. It stands for 8% of the weight at 300 K, which is its own and that of any other orderings that weren't calculated and are assigned to it. It is periodic, so disorder among the sites isn't included.

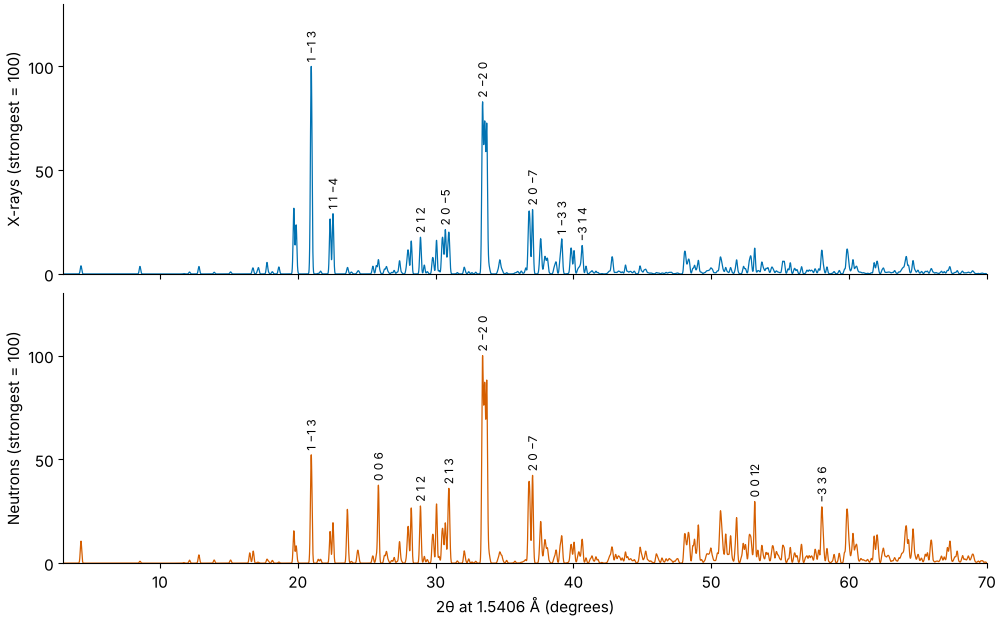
The calculated powder pattern of F3, for X-rays (top) and neutrons (bottom). Lines are given a full width of 0.12°, and some strong peaks are labelled, in the conventional cell of F3, by the reflection that adds the most at their top.

### Polymorph F3

DFT's static cell, in P1, has a = 7.499, b = 7.508 and c = 20.728 Å, with α = 94.6°, β = 94.9° and γ = 90.5°. The thermal strain comes from the learned potential's phonons in twelve strained cells. To first order it is the elastic compliance times Σ E·γ/V, where E is a mode's energy with its zero-point part, γ its Grüneisen tensor and V the volume. At 300 K that gives 0.75%, 0.80% and 0.38% along a, b and c. The cell then has a = 7.555, b = 7.568 and c = 20.807 Å, with α = 94.7°, β = 94.9° and γ = 90.3°, which is 1.9% larger in volume. The fractional coordinates are left as DFT's.

#### Thermal motion

An atom of mass m has U = Σ E·e·e*/(m·ω²), averaged over the mesh's wave vectors and summed over the branches, where E is a mode's energy with its zero-point part and e the atom's part of its eigenvector. These come from the learned potential's harmonic phonons, on a mesh of 10×10×4. A finite mesh misses a little of the longest waves' motion. At 300 K the distinct sites have the following, in Å², with B = 8π²U for the mean.

| Element and Wyckoff letter | x | y | z | Least U | Middle | Greatest | Mean U | B |
| --- | --- | --- | --- | --- | --- | --- | --- | --- |
| Zn a | 0.1858 | 0.9700 | 0.2938 | 0.0172 | 0.0187 | 0.0258 | 0.0206 | 1.62 |
| Zn a | 0.6000 | 0.3720 | 0.2267 | 0.0168 | 0.0205 | 0.0261 | 0.0211 | 1.67 |
| Zn a | 0.3486 | 0.1315 | 0.5769 | 0.0125 | 0.0194 | 0.0197 | 0.0172 | 1.36 |
| Zn a | 0.8473 | 0.6324 | 0.5760 | 0.0128 | 0.0195 | 0.0198 | 0.0174 | 1.37 |
| Br a | 0.0893 | 0.2608 | 0.3316 | 0.0164 | 0.0201 | 0.0359 | 0.0241 | 1.91 |
| Br a | 0.0501 | 0.8096 | 0.6539 | 0.0137 | 0.0195 | 0.0360 | 0.0231 | 1.82 |
| Br a | 0.1803 | 0.9505 | 0.8235 | 0.0155 | 0.0181 | 0.0235 | 0.0190 | 1.50 |
| Br a | 0.6841 | 0.0785 | 0.1868 | 0.0163 | 0.0201 | 0.0392 | 0.0252 | 1.99 |
| Br a | 0.5132 | 0.2761 | 0.4990 | 0.0139 | 0.0188 | 0.0339 | 0.0222 | 1.75 |
| Br a | 0.2009 | 0.9766 | 0.9987 | 0.0166 | 0.0177 | 0.0211 | 0.0185 | 1.46 |
| Br a | 0.9739 | 0.7759 | 0.3376 | 0.0160 | 0.0197 | 0.0221 | 0.0193 | 1.52 |
| Br a | 0.6352 | 0.4234 | 0.8229 | 0.0155 | 0.0181 | 0.0238 | 0.0191 | 1.51 |
| Br a | 0.3047 | 0.4598 | 0.1885 | 0.0168 | 0.0207 | 0.0400 | 0.0259 | 2.04 |
| Br a | 0.2072 | 0.3319 | 0.6542 | 0.0138 | 0.0186 | 0.0363 | 0.0229 | 1.81 |
| Br a | 0.6672 | 0.7962 | 0.4985 | 0.0143 | 0.0189 | 0.0328 | 0.0220 | 1.74 |
| Br a | 0.7014 | 0.9765 | 0.9991 | 0.0176 | 0.0177 | 0.0218 | 0.0190 | 1.50 |
| Br a | 0.9928 | 0.4298 | 0.4998 | 0.0142 | 0.0188 | 0.0325 | 0.0218 | 1.72 |
| Br a | 0.7008 | 0.4759 | 0.9978 | 0.0168 | 0.0181 | 0.0206 | 0.0185 | 1.46 |
| Br a | 0.2007 | 0.4765 | 0.9992 | 0.0174 | 0.0183 | 0.0217 | 0.0191 | 1.51 |
| Br a | 0.1475 | 0.9519 | 0.4996 | 0.0137 | 0.0189 | 0.0340 | 0.0222 | 1.75 |
| Br a | 0.6834 | 0.4874 | 0.6536 | 0.0140 | 0.0195 | 0.0356 | 0.0230 | 1.82 |
| Br a | 0.1615 | 0.9363 | 0.1765 | 0.0148 | 0.0167 | 0.0400 | 0.0238 | 1.88 |
| Br a | 0.6712 | 0.9148 | 0.8245 | 0.0159 | 0.0177 | 0.0240 | 0.0192 | 1.52 |
| Br a | 0.6261 | 0.3982 | 0.3431 | 0.0142 | 0.0162 | 0.0368 | 0.0224 | 1.77 |
| Br a | 0.4827 | 0.8887 | 0.3324 | 0.0161 | 0.0198 | 0.0360 | 0.0240 | 1.89 |
| Br a | 0.1452 | 0.4594 | 0.8246 | 0.0158 | 0.0178 | 0.0241 | 0.0192 | 1.52 |
| Br a | 0.5288 | 0.9650 | 0.6535 | 0.0139 | 0.0188 | 0.0360 | 0.0229 | 1.81 |
| Br a | 0.8011 | 0.5741 | 0.1818 | 0.0174 | 0.0202 | 0.0214 | 0.0197 | 1.55 |
| Ba a | 0.8861 | 0.1665 | 0.7322 | 0.0155 | 0.0161 | 0.0179 | 0.0165 | 1.30 |
| Ba a | 0.9733 | 0.2477 | 0.0937 | 0.0160 | 0.0166 | 0.0183 | 0.0170 | 1.34 |
| Ba a | 0.3095 | 0.5944 | 0.4210 | 0.0153 | 0.0164 | 0.0219 | 0.0179 | 1.41 |
| Ba a | 0.4727 | 0.7472 | 0.0936 | 0.0159 | 0.0169 | 0.0182 | 0.0170 | 1.34 |
| Eu a | 0.3876 | 0.6680 | 0.7383 | 0.0160 | 0.0169 | 0.0173 | 0.0167 | 1.32 |
| Eu a | 0.8108 | 0.0961 | 0.4180 | 0.0158 | 0.0171 | 0.0195 | 0.0175 | 1.38 |
| Eu a | 0.9299 | 0.7073 | 0.9127 | 0.0151 | 0.0184 | 0.0207 | 0.0181 | 1.43 |
| Eu a | 0.4304 | 0.2071 | 0.9128 | 0.0142 | 0.0180 | 0.0227 | 0.0183 | 1.45 |

| T (K) | Mean U of Zn | Mean U of Br | Mean U of Ba | Mean U of Eu |
| --- | --- | --- | --- | --- |
| 0 | 0.0026 | 0.0027 | 0.0019 | 0.0019 |
| 100 | 0.0069 | 0.0076 | 0.0060 | 0.0061 |
| 200 | 0.0129 | 0.0145 | 0.0115 | 0.0118 |
| 300 | 0.0191 | 0.0215 | 0.0171 | 0.0176 |
| 400 | 0.0253 | 0.0286 | 0.0227 | 0.0235 |
| 600 | 0.0378 | 0.0428 | 0.0341 | 0.0352 |
| 900 | 0.0566 | 0.0641 | 0.0510 | 0.0527 |

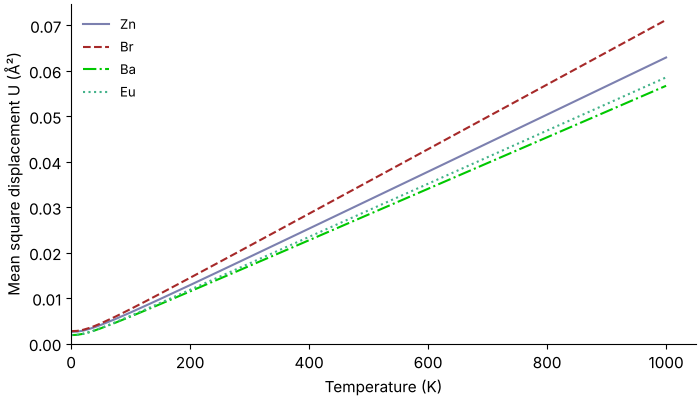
The harmonic mean square displacement along one direction in F3, averaged over directions and over each element's atoms. What remains at 0 K is zero-point motion.

#### The strongest X-ray line, worked through

For 2 −2 0, d = 2.6811 Å, so 2θ = 33.39° and sin θ/λ = 0.1865 per Å. Each element's sum is over its atoms in the calculated cell of 36, and holds their phases and thermal factors.

| Element | f (electrons) | Sum, real part | Imaginary part |
| --- | --- | --- | --- |
| Zn | 24.76 | −3.498 | 1.437 |
| Br | 28.36 | −12.822 | 4.928 |
| Ba | 45.47 | −3.580 | 1.341 |
| Eu | 52.77 | −3.541 | 1.400 |

Adding f times each sum gives |F| = 857.9 electrons. The line's strength is |F|² times the number of equivalent reflections, 2, times the Lorentz and polarisation factor (1 + cos²2θ)/(sin²θ·cos θ) = 21.5. Neutrons have the same form without the factor 1 + cos²2θ.

#### Lines

From 2θ = 3.1° to 70°, 470 distinct reflections reach 1% of the strongest for X-rays or for neutrons. These are the 150 strongest. Reflections that overlap are listed apart.

| h k l | d (Å) | 2θ (°) | Equivalents | X-ray F (electrons) | X-ray strength (strongest = 100) | Neutron F (fm) | Neutron strength (strongest = 100) |
| --- | --- | --- | --- | --- | --- | --- | --- |
| 0 0 1 | 20.6594 | 4.27 | 2 | 26.6 | 6.4 | 8.2 | 14.5 |
| 0 0 2 | 10.3297 | 8.55 | 2 | 51.2 | 5.9 | 4.8 | 1.3 |
| 1 −1 0 | 5.3623 | 16.52 | 2 | 1.5 | 0.0 | 21.4 | 6.8 |
| 1 1 −1 | 5.2814 | 16.77 | 2 | 62.1 | 2.2 | 23.3 | 7.8 |
| 1 1 1 | 4.9874 | 17.77 | 2 | 132.6 | 9.0 | 14.0 | 2.5 |
| 1 1 2 | 4.4989 | 19.72 | 2 | 353.3 | 51.6 | 45.1 | 21.3 |
| 1 1 −3 | 4.4613 | 19.89 | 2 | 307.3 | 38.4 | 33.0 | 11.2 |
| −1 1 3 | 4.2357 | 20.96 | 2 | 499.8 | 91.0 | 65.2 | 39.5 |
| 1 −1 3 | 4.2261 | 21.00 | 2 | 502.8 | 91.7 | 66.0 | 40.3 |
| 1 1 3 | 3.9747 | 22.35 | 2 | 368.5 | 43.3 | 50.4 | 20.8 |
| 1 1 −4 | 3.9385 | 22.56 | 2 | 389.7 | 47.5 | 57.5 | 26.7 |
| 0 2 0 | 3.7709 | 23.57 | 2 | 74.0 | 1.6 | 48.5 | 17.4 |
| 2 0 0 | 3.7636 | 23.62 | 2 | 69.8 | 1.4 | 46.0 | 15.6 |
| 1 1 −5 | 3.4631 | 25.70 | 2 | 164.3 | 6.4 | 26.0 | 4.2 |
| 0 0 6 | 3.4432 | 25.85 | 2 | 212.4 | 10.6 | 87.8 | 47.8 |
| 1 −2 2 | 3.2549 | 27.38 | 2 | 139.4 | 4.0 | 30.6 | 5.2 |
| −1 2 2 | 3.1864 | 27.98 | 2 | 225.5 | 10.1 | 50.8 | 13.8 |
| 2 −1 2 | 3.1790 | 28.05 | 2 | 226.0 | 10.1 | 52.9 | 14.8 |
| 1 2 −3 | 3.1585 | 28.23 | 2 | 251.6 | 12.3 | 58.6 | 18.0 |
| 2 1 −3 | 3.1573 | 28.24 | 2 | 265.2 | 13.7 | 59.5 | 18.6 |
| 1 2 2 | 3.0899 | 28.87 | 2 | 183.7 | 6.3 | 43.3 | 9.4 |
| −2 1 3 | 3.0874 | 28.90 | 2 | 170.4 | 5.4 | 40.4 | 8.2 |
| 2 1 2 | 3.0857 | 28.91 | 2 | 199.1 | 7.3 | 45.1 | 10.2 |
| 1 −2 3 | 3.0849 | 28.92 | 2 | 192.4 | 6.9 | 43.2 | 9.4 |
| 1 1 5 | 3.0841 | 28.93 | 2 | 167.8 | 5.2 | 25.6 | 3.3 |
| 1 1 −6 | 3.0574 | 29.19 | 2 | 196.0 | 7.0 | 30.1 | 4.5 |
| −1 2 3 | 2.9984 | 29.77 | 2 | 237.9 | 9.8 | 54.6 | 14.1 |
| 2 −1 3 | 2.9906 | 29.85 | 2 | 209.4 | 7.6 | 49.7 | 11.6 |
| 1 2 −4 | 2.9696 | 30.07 | 2 | 256.7 | 11.2 | 60.7 | 17.1 |
| 2 1 −4 | 2.9691 | 30.07 | 2 | 299.6 | 15.3 | 68.6 | 21.9 |
| 0 2 4 | 2.9317 | 30.47 | 2 | 347.5 | 20.0 | 59.1 | 15.8 |
| 2 0 4 | 2.9241 | 30.55 | 2 | 347.7 | 19.9 | 59.3 | 15.9 |
| 2 0 −5 | 2.9101 | 30.70 | 2 | 326.3 | 17.4 | 54.6 | 13.3 |
| 0 2 −5 | 2.9083 | 30.72 | 2 | 324.0 | 17.1 | 54.3 | 13.2 |
| −1 1 6 | 2.9004 | 30.80 | 2 | 180.5 | 5.3 | 22.9 | 2.3 |
| 1 2 3 | 2.8904 | 30.91 | 2 | 224.4 | 8.1 | 53.3 | 12.6 |
| 2 1 3 | 2.8864 | 30.96 | 2 | 281.5 | 12.7 | 66.0 | 19.2 |
| −2 1 4 | 2.8849 | 30.97 | 2 | 218.3 | 7.6 | 51.9 | 11.9 |
| 1 −2 4 | 2.8812 | 31.01 | 2 | 267.7 | 11.4 | 62.4 | 17.1 |
| −1 2 4 | 2.7880 | 32.08 | 2 | 184.4 | 5.0 | 43.2 | 7.7 |
| 2 −2 0 | 2.6811 | 33.39 | 2 | 857.9 | 100.0 | 161.7 | 100.0 |
| 0 2 5 | 2.6768 | 33.45 | 2 | 605.0 | 49.6 | 114.7 | 50.2 |
| 2 0 5 | 2.6701 | 33.54 | 2 | 634.8 | 54.3 | 120.8 | 55.4 |
| 2 2 −1 | 2.6657 | 33.59 | 2 | 758.0 | 77.1 | 139.0 | 73.1 |
| 2 0 −6 | 2.6571 | 33.70 | 2 | 647.1 | 55.8 | 123.2 | 57.0 |
| 0 2 −6 | 2.6549 | 33.73 | 2 | 669.6 | 59.6 | 127.5 | 61.0 |
| 2 2 0 | 2.6469 | 33.84 | 2 | 216.2 | 6.2 | 40.9 | 6.3 |
| −1 1 7 | 2.5881 | 34.63 | 2 | 201.0 | 5.1 | 28.2 | 2.8 |
| 1 −1 7 | 2.5830 | 34.70 | 2 | 207.1 | 5.4 | 28.8 | 3.0 |
| 0 2 6 | 2.4436 | 36.75 | 2 | 573.4 | 36.2 | 113.0 | 40.9 |
| 2 0 6 | 2.4379 | 36.84 | 2 | 539.1 | 31.9 | 106.2 | 36.0 |
| 2 0 −7 | 2.4262 | 37.02 | 2 | 511.4 | 28.4 | 100.9 | 32.2 |
| 0 2 −7 | 2.4240 | 37.06 | 2 | 485.9 | 25.6 | 96.2 | 29.2 |
| 3 −1 0 | 2.3900 | 37.60 | 2 | 235.6 | 5.8 | 45.1 | 6.3 |
| 1 3 −1 | 2.3886 | 37.63 | 2 | 348.8 | 12.7 | 65.0 | 13.0 |
| 3 1 −1 | 2.3855 | 37.68 | 2 | 307.1 | 9.8 | 54.5 | 9.1 |
| 1 3 −2 | 2.3703 | 37.93 | 2 | 228.2 | 5.4 | 43.1 | 5.6 |
| 3 1 −2 | 2.3678 | 37.97 | 2 | 216.3 | 4.8 | 41.7 | 5.3 |
| 3 −1 1 | 2.3592 | 38.11 | 2 | 238.9 | 5.8 | 42.4 | 5.4 |
| −1 3 2 | 2.3059 | 39.03 | 2 | 344.7 | 11.5 | 57.5 | 9.5 |
| 3 −1 2 | 2.3005 | 39.13 | 2 | 333.4 | 10.7 | 51.6 | 7.6 |
| 1 −3 3 | 2.2982 | 39.17 | 2 | 325.6 | 10.2 | 47.9 | 6.5 |
| −3 1 3 | 2.2979 | 39.17 | 2 | 264.4 | 6.7 | 34.9 | 3.5 |
| 1 3 2 | 2.2632 | 39.80 | 2 | 378.3 | 13.2 | 53.1 | 7.8 |
| 3 1 2 | 2.2591 | 39.87 | 2 | 386.3 | 13.7 | 55.2 | 8.4 |
| 1 3 −4 | 2.2502 | 40.04 | 2 | 304.0 | 8.4 | 35.7 | 3.5 |
| 3 1 −4 | 2.2490 | 40.06 | 2 | 314.2 | 9.0 | 38.2 | 4.0 |
| −1 3 3 | 2.2256 | 40.50 | 2 | 242.4 | 5.2 | 30.7 | 2.5 |
| 1 1 8 | 2.2193 | 40.62 | 2 | 250.9 | 5.6 | 34.4 | 3.2 |
| −3 1 4 | 2.2167 | 40.67 | 2 | 278.7 | 6.8 | 42.2 | 4.7 |
| 1 1 −9 | 2.2039 | 40.92 | 2 | 265.1 | 6.1 | 36.3 | 3.5 |
| −1 1 9 | 2.1121 | 42.78 | 2 | 339.5 | 9.1 | 51.0 | 6.4 |
| 1 −1 9 | 2.1085 | 42.86 | 2 | 333.3 | 8.7 | 49.8 | 6.0 |
| 0 0 10 | 2.0659 | 43.78 | 2 | 298.6 | 6.7 | 53.5 | 6.7 |
| −1 2 8 | 2.0194 | 44.85 | 2 | 191.8 | 2.6 | 50.4 | 5.7 |
| 0 4 −1 | 1.8919 | 48.05 | 2 | 444.7 | 12.0 | 78.4 | 12.3 |
| 4 0 −1 | 1.8888 | 48.14 | 2 | 435.5 | 11.4 | 75.7 | 11.4 |
| 0 4 0 | 1.8854 | 48.23 | 2 | 254.1 | 3.9 | 57.0 | 6.5 |
| 0 4 −2 | 1.8826 | 48.30 | 2 | 223.1 | 3.0 | 53.8 | 5.7 |
| 4 0 0 | 1.8818 | 48.33 | 2 | 244.3 | 3.6 | 56.5 | 6.3 |
| 4 0 −2 | 1.8801 | 48.37 | 2 | 241.4 | 3.5 | 57.6 | 6.6 |
| 0 0 11 | 1.8781 | 48.43 | 2 | 319.9 | 6.1 | 66.2 | 8.6 |
| −1 2 9 | 1.8697 | 48.66 | 2 | 262.8 | 4.1 | 73.7 | 10.6 |
| 2 −1 9 | 1.8653 | 48.78 | 2 | 291.8 | 5.0 | 76.2 | 11.3 |
| 2 1 −10 | 1.8552 | 49.06 | 2 | 270.2 | 4.2 | 76.2 | 11.2 |
| 1 2 −10 | 1.8545 | 49.08 | 2 | 291.1 | 4.9 | 76.0 | 11.1 |
| 1 2 9 | 1.8023 | 50.60 | 2 | 266.7 | 3.8 | 70.9 | 9.2 |
| 2 1 9 | 1.8006 | 50.66 | 2 | 241.6 | 3.1 | 69.1 | 8.7 |
| 1 4 1 | 1.8005 | 50.66 | 2 | 209.0 | 2.3 | 56.8 | 5.9 |
| 1 −4 3 | 1.7997 | 50.68 | 2 | 262.0 | 3.7 | 72.9 | 9.7 |
| −4 1 3 | 1.7985 | 50.72 | 2 | 224.5 | 2.7 | 61.0 | 6.8 |
| 4 1 1 | 1.7971 | 50.76 | 2 | 259.7 | 3.6 | 71.8 | 9.4 |
| −2 1 10 | 1.7959 | 50.80 | 2 | 246.7 | 3.2 | 65.0 | 7.7 |
| 1 −2 10 | 1.7928 | 50.89 | 2 | 201.8 | 2.2 | 58.1 | 6.1 |
| −1 4 2 | 1.7879 | 51.04 | 2 | 191.3 | 1.9 | 53.6 | 5.2 |
| 3 −3 0 | 1.7874 | 51.06 | 2 | 239.4 | 3.0 | 86.9 | 13.6 |
| 3 3 −1 | 1.7762 | 51.40 | 2 | 189.7 | 1.9 | 67.8 | 8.2 |
| 1 4 2 | 1.7653 | 51.74 | 2 | 216.0 | 2.4 | 59.3 | 6.2 |
| 1 −4 4 | 1.7623 | 51.84 | 2 | 280.2 | 4.0 | 79.0 | 11.0 |
| 4 1 2 | 1.7618 | 51.85 | 2 | 234.6 | 2.8 | 65.6 | 7.6 |
| −4 1 4 | 1.7618 | 51.85 | 2 | 259.1 | 3.4 | 71.3 | 8.9 |
| −1 4 3 | 1.7469 | 52.33 | 2 | 254.8 | 3.2 | 72.2 | 9.0 |
| 4 −1 3 | 1.7425 | 52.47 | 2 | 242.5 | 2.9 | 67.8 | 7.9 |
| 1 4 −5 | 1.7343 | 52.74 | 2 | 204.1 | 2.0 | 56.6 | 5.5 |
| 4 1 −5 | 1.7333 | 52.77 | 2 | 219.3 | 2.4 | 62.5 | 6.7 |
| −3 3 3 | 1.7311 | 52.84 | 2 | 379.4 | 7.0 | 64.9 | 7.2 |
| 3 −3 3 | 1.7291 | 52.91 | 2 | 406.9 | 8.0 | 72.9 | 9.1 |
| 0 0 12 | 1.7216 | 53.16 | 2 | 633.7 | 19.3 | 146.7 | 36.3 |
| 3 3 2 | 1.7060 | 53.68 | 2 | 357.9 | 6.0 | 69.1 | 7.9 |
| 3 3 −5 | 1.6974 | 53.98 | 2 | 289.7 | 3.9 | 58.6 | 5.7 |
| 1 3 8 | 1.6628 | 55.19 | 2 | 375.7 | 6.2 | 70.7 | 8.0 |
| 3 1 8 | 1.6600 | 55.29 | 2 | 344.5 | 5.2 | 62.1 | 6.1 |
| 1 3 −10 | 1.6475 | 55.75 | 2 | 325.2 | 4.6 | 59.0 | 5.4 |
| 2 2 −11 | 1.6257 | 56.57 | 2 | 320.5 | 4.3 | 66.2 | 6.7 |
| 3 3 −7 | 1.6007 | 57.53 | 2 | 294.5 | 3.5 | 69.9 | 7.3 |
| 0 0 13 | 1.5892 | 57.99 | 2 | 277.7 | 3.0 | 70.7 | 7.4 |
| 2 4 3 | 1.5890 | 58.00 | 2 | 273.8 | 3.0 | 58.6 | 5.0 |
| −3 3 6 | 1.5879 | 58.04 | 2 | 347.1 | 4.7 | 82.2 | 9.9 |
| 4 2 3 | 1.5868 | 58.08 | 2 | 302.1 | 3.6 | 66.9 | 6.6 |
| 3 −3 6 | 1.5849 | 58.16 | 2 | 325.5 | 4.2 | 77.1 | 8.7 |
| 4 2 −6 | 1.5786 | 58.41 | 2 | 285.4 | 3.2 | 62.6 | 5.7 |
| 3 3 5 | 1.5573 | 59.29 | 2 | 248.3 | 2.3 | 62.1 | 5.5 |
| −2 4 5 | 1.5484 | 59.67 | 2 | 299.6 | 3.3 | 62.3 | 5.5 |
| 2 4 4 | 1.5450 | 59.81 | 2 | 391.9 | 5.7 | 88.9 | 11.1 |
| 4 −2 5 | 1.5445 | 59.83 | 2 | 362.3 | 4.8 | 76.8 | 8.3 |
| −4 2 6 | 1.5437 | 59.87 | 2 | 347.2 | 4.4 | 73.7 | 7.6 |
| 4 2 4 | 1.5428 | 59.90 | 2 | 367.6 | 5.0 | 80.9 | 9.2 |
| 2 −4 6 | 1.5424 | 59.92 | 2 | 333.0 | 4.1 | 67.1 | 6.3 |
| 2 2 10 | 1.5420 | 59.94 | 2 | 288.6 | 3.1 | 63.6 | 5.7 |
| −2 2 11 | 1.5400 | 60.03 | 2 | 289.8 | 3.1 | 64.7 | 5.8 |
| 2 −2 11 | 1.5366 | 60.17 | 2 | 279.6 | 2.8 | 62.4 | 5.4 |
| 2 4 −7 | 1.5340 | 60.28 | 2 | 410.7 | 6.1 | 88.0 | 10.7 |
| 4 2 −7 | 1.5336 | 60.30 | 2 | 366.2 | 4.8 | 76.0 | 8.0 |
| −3 3 7 | 1.5305 | 60.44 | 2 | 301.5 | 3.3 | 70.8 | 6.9 |
| 2 2 −12 | 1.5287 | 60.52 | 2 | 279.9 | 2.8 | 63.0 | 5.5 |
| 3 −3 7 | 1.5273 | 60.58 | 2 | 317.5 | 3.6 | 73.0 | 7.3 |
| 3 3 6 | 1.4996 | 61.82 | 2 | 368.1 | 4.6 | 84.4 | 9.5 |
| −2 4 6 | 1.4992 | 61.84 | 2 | 344.9 | 4.1 | 75.6 | 7.6 |
| 4 −2 6 | 1.4953 | 62.02 | 2 | 321.9 | 3.5 | 72.8 | 7.0 |
| −4 2 7 | 1.4944 | 62.06 | 2 | 339.8 | 3.9 | 76.6 | 7.8 |
| 2 −4 7 | 1.4928 | 62.13 | 2 | 284.6 | 2.7 | 65.1 | 5.6 |
| 2 2 11 | 1.4523 | 64.06 | 2 | 449.9 | 6.4 | 105.4 | 14.1 |
| −2 2 12 | 1.4502 | 64.17 | 2 | 438.6 | 6.1 | 102.7 | 13.3 |
| 2 −2 12 | 1.4471 | 64.32 | 2 | 435.9 | 6.0 | 102.7 | 13.3 |
| 2 2 −13 | 1.4402 | 64.67 | 2 | 425.6 | 5.6 | 100.3 | 12.6 |
| 4 1 8 | 1.4203 | 65.69 | 2 | 228.1 | 1.6 | 67.3 | 5.5 |
| −4 1 10 | 1.4160 | 65.91 | 2 | 266.8 | 2.1 | 84.1 | 8.6 |
| 1 −4 10 | 1.4144 | 66.00 | 2 | 315.2 | 2.9 | 93.5 | 10.6 |
| −1 4 9 | 1.3930 | 67.14 | 2 | 282.6 | 2.3 | 84.6 | 8.5 |
| 4 −1 9 | 1.3891 | 67.36 | 2 | 213.0 | 1.3 | 68.0 | 5.5 |

### Limits

As a test, six supercells were drawn from the harmonic phonons' own distribution of displacements, with zero-point motion. This is the rms force that the harmonic constants miss in them, as a share of the whole, at the first of 100, 300 and 600 K where it passes 40%. A large share need not shift an element's mean frequency much.

| T (K) | All atoms of F3 | Zn | Br | Ba | Eu |
| --- | --- | --- | --- | --- | --- |
| 600 | 45% | 40% | 43% | 44% | 56% |

Texture, absorption, anomalous scattering and diffuse scattering are left out. Each ordering is periodic, so lines that come only from its order would be weaker, broader or absent in a disordered sample. The neutron pattern is the nuclei's alone, with no magnetic lines. Neutrons are strongly absorbed by natural Eu, and that absorption is left out. In F3 45% of the rms force at 600 K isn't harmonic, so its values at that temperature and above are rough. No separate long-range electric term is added to the phonons, so the splitting of longitudinal from transverse optical modes is missing at Γ and rough near it.
